# Simulated properties of Ba12Mg7Be2As6Cl24, polymorph F3

The nominal charges in Ba12Mg7Be2As6Cl24 are Ba +2, Mg +2, Be +2, As -3 and Cl -1. A structure search gave the polymorphs and their orderings their names. “The learned potential” is the interatomic potential of that search. Our DFT code, like VASP, is a plane-wave DFT code. These logs supplement a report on the compound, whose other calculations supply the inputs that aren't derived here.

F3-1, one ordering of polymorph F3, as relaxed in r²SCAN+rVV10 with no U, in fractional coordinates:
P1; a 7.122, b 11.761, c 17.561, α 82.3, β 84.2, γ 88.9
Ba 0.665 0.189 0.926
Ba 0.603 0.936 0.185
Ba 0.699 0.847 0.776
Ba 0.100 0.062 0.376
Ba 0.625 0.574 0.044
Ba 0.121 0.260 0.109
Ba 0.594 0.317 0.303
Ba 0.242 0.145 0.720
Ba 0.149 0.874 0.983
Ba 0.172 0.505 0.840
Ba 0.064 0.618 0.258
Ba 0.778 0.380 0.650
Mg 0.333 0.900 0.561
Mg 0.202 0.738 0.456
Mg 0.833 0.685 0.574
Mg 0.691 0.862 0.449
Mg 0.798 0.083 0.547
Mg 0.643 0.569 0.441
Mg 0.264 0.436 0.531
Be 0.930 0.365 0.460
Be 0.393 0.209 0.497
As 0.981 0.883 0.534
As 0.996 0.557 0.468
As 0.593 0.351 0.490
As 0.527 0.057 0.458
As 0.489 0.700 0.534
As 0.087 0.227 0.538
Cl 0.834 0.843 0.322
Cl 0.809 0.616 0.713
Cl 0.865 0.751 0.117
Cl 0.895 0.388 0.977
Cl 0.913 0.698 0.906
Cl 0.358 0.753 0.121
Cl 0.852 0.130 0.240
Cl 0.300 0.828 0.325
Cl 0.858 0.446 0.168
Cl 0.688 0.103 0.679
Cl 0.395 0.388 0.978
Cl 0.436 0.010 0.860
Cl 0.947 0.005 0.846
Cl 0.347 0.446 0.179
Cl 0.312 0.887 0.699
Cl 0.365 0.143 0.235
Cl 0.019 0.342 0.346
Cl 0.218 0.459 0.663
Cl 0.380 0.060 0.052
Cl 0.417 0.695 0.898
Cl 0.960 0.297 0.800
Cl 0.888 0.061 0.051
Cl 0.474 0.320 0.790
Cl 0.604 0.585 0.307
Ba has 7 to 9 As/Cl at 3.01–3.81 Å (uncounted ones from 3.70); Mg has 4 As/Cl at 2.36–2.76 Å; Be has 3 or 4 As/Cl at 2.10–2.41 Å.
By those neighbours, the Ba polyhedra share corners, edges and faces with one another and form a three-dimensional network; the Mg polyhedra share corners and edges with one another and form sheets; the Be polyhedra share corners with one another and form chains. All the bonds between cations and anions together form a three-dimensional network.

A calculation below may use another cell or other axes, or relax the structure again.

## Charges and bonding of Ba12Mg7Be2As6Cl24 in polymorph F3

Values are for ordering F3-1 (P1) alone. It stands for 100% of this polymorph's weight at 300 K, which includes any orderings that have no DFT of their own.

Bader's analysis divides space at the surfaces across which the electron density has no gradient, so that each nucleus has a basin. The basins were found in the density of all electrons, rebuilt from the projector-augmented waves, with the weights of Yu and Trinkle in critic2. The smooth valence density was then added up in them, since a grid can't resolve the cusps at the nuclei.

The cell has 51 atoms, and these vectors in Å, which fix the axes x, y and z and all fractional coordinates: a₁ = (7.1223, -0.0104, -0.0009); a₂ = (0.2343, 11.7589, -0.0078); a₃ = (1.7798, 2.3308, 17.3141). The density is that of r²SCAN+rVV10 in VASP at 600 eV, on a 3×2×1 mesh of k-points, and is tabulated on a grid of 120×200×300 points.

```
       N       E                     dE             d eps       ncg     rms          rms(c)
DAV:   1    -0.702601555903E+03   -0.70260E+03   -0.13106E+01  2232   0.108E+01    0.402E+00
DAV:   2    -0.702628316184E+03   -0.26760E-01   -0.98211E-01  3048   0.393E+00    0.300E+00
DAV:   3    -0.702592474141E+03    0.35842E-01   -0.15192E-01  2800   0.126E+00    0.750E-01
DAV:   4    -0.702595794212E+03   -0.33201E-02   -0.55909E-02  2896   0.670E-01    0.360E-01
DAV:   5    -0.702595507093E+03    0.28712E-03   -0.42627E-03  3200   0.255E-01    0.274E-01
DAV:   6    -0.702595029551E+03    0.47754E-03   -0.82271E-04  2632   0.779E-02    0.140E-01
DAV:   7    -0.702594905152E+03    0.12440E-03   -0.12625E-03  2640   0.854E-02    0.758E-02
DAV:   8    -0.702594879637E+03    0.25515E-04   -0.27218E-04  2688   0.497E-02    0.544E-02
DAV:   9    -0.702594874454E+03    0.51830E-05   -0.95635E-05  2104   0.251E-02
   1 F= -.70259487E+03 E0= -.70259487E+03  d E =-.317589E-27
```

This is critic2's table, with the atoms in order of atomic number. Volumes are in bohr³, each of 0.14818 Å³. The last column has the valence electrons in each basin, and the columns cp, ncp and mult, which label the sites, aren't used. Nor are Pop and Lap, the sums of the whole density and its Laplacian, which the cusps spoil.

```
* Integrated atomic properties
# Integrable properties 1 to 4
# Id   cp   ncp   Name  Z   mult     Volume            Pop             Lap          electrons
  1    1    1      Be   4   --   1.87211583E+01  2.41609230E+00  2.21730832E-02  4.20969245E-01
  2    2    2      Be   4   --   2.43045036E+01  2.47997706E+00  8.33797373E-02  4.85060828E-01
  3    3    3      Mg   12  --   4.86032413E+01  1.04837301E+01 -3.01941941E-01  4.32020070E-01
  4    4    4      Mg   12  --   4.64301478E+01  1.03152867E+01 -5.91296050E-04  4.24852782E-01
  5    5    5      Mg   12  --   4.79144527E+01  1.05229647E+01 -5.51923301E-04  4.36812588E-01
  6    6    6      Mg   12  --   4.53465196E+01  1.03313486E+01 -5.17266354E-02  4.27197700E-01
  7    7    7      Mg   12  --   4.93375991E+01  1.03555568E+01  1.58249234E-02  4.31453225E-01
  8    8    8      Mg   12  --   4.52019266E+01  1.04174289E+01  1.33399343E-03  4.26664902E-01
  9    9    9      Mg   12  --   4.64297591E+01  1.03697142E+01 -4.58265770E-01  4.08919978E-01
  10   10   10     Cl   17  --   2.15305043E+02  1.76840928E+01 -3.77223967E-01  7.86031954E+00
  11   11   11     Cl   17  --   2.62897151E+02  1.95092606E+01 -6.95504769E-01  7.86094197E+00
  12   12   12     Cl   17  --   2.31004035E+02  1.81233322E+01  5.56094894E-01  7.80936907E+00
  13   13   13     Cl   17  --   2.29437111E+02  1.75072873E+01  2.35421020E-02  7.80653432E+00
  14   14   14     Cl   17  --   2.39983856E+02  1.75546553E+01  5.60852068E-01  7.81501680E+00
  15   15   15     Cl   17  --   2.36969054E+02  1.75811392E+01 -1.31888575E-01  7.81316714E+00
  16   16   16     Cl   17  --   2.14254237E+02  1.84589628E+01  4.65287021E-01  7.80737179E+00
  17   17   17     Cl   17  --   2.21813448E+02  1.76746171E+01  4.82811768E-02  7.86231116E+00
  18   18   18     Cl   17  --   2.08248286E+02  1.77361269E+01  1.25275592E-01  7.79813180E+00
  19   19   19     Cl   17  --   2.15927229E+02  1.76152438E+01 -5.95783797E+00  7.86698949E+00
  20   20   20     Cl   17  --   2.34088922E+02  1.74591135E+01 -4.67860880E-01  7.80883489E+00
  21   21   21     Cl   17  --   2.11824202E+02  1.81364778E+01 -1.40445268E-02  7.79869388E+00
  22   22   22     Cl   17  --   2.18247536E+02  1.78336430E+01 -3.03834203E-01  7.80363165E+00
  23   23   23     Cl   17  --   2.17109795E+02  1.75059898E+01 -1.85556171E-01  7.80679247E+00
  24   24   24     Cl   17  --   2.61932736E+02  1.75286689E+01 -1.27371877E+01  7.85978481E+00
  25   25   25     Cl   17  --   2.13816502E+02  1.74614248E+01 -1.49036096E-01  7.80431654E+00
  26   26   26     Cl   17  --   2.07572891E+02  1.77072803E+01  3.97287094E-01  7.89074700E+00
  27   27   27     Cl   17  --   2.21906203E+02  1.81913691E+01  4.05201774E+00  7.86439582E+00
  28   28   28     Cl   17  --   2.30599196E+02  1.75543944E+01 -1.76514307E-01  7.81005843E+00
  29   29   29     Cl   17  --   2.46951509E+02  1.80279547E+01 -2.95735368E-02  7.81636536E+00
  30   30   30     Cl   17  --   2.01663744E+02  1.77512523E+01 -9.12805692E-01  7.79413517E+00
  31   31   31     Cl   17  --   2.33835182E+02  1.74901127E+01  2.74032627E-02  7.80929460E+00
  32   32   32     Cl   17  --   2.13037595E+02  1.90737110E+01  6.48230689E-01  7.80135966E+00
  33   33   33     Cl   17  --   2.23874228E+02  1.77920951E+01  3.20035538E-01  7.85250038E+00
  34   34   34     As   33  --   3.13557392E+02  3.42740620E+01 -5.76252351E-02  1.72433671E+01
  35   35   35     As   33  --   2.90131404E+02  3.38322032E+01  2.41997053E-01  1.72624560E+01
  36   36   36     As   33  --   2.79231362E+02  3.68787836E+01  1.16918779E+00  1.72346121E+01
  37   37   37     As   33  --   3.10513659E+02  3.40782989E+01 -2.37091496E+00  1.72169345E+01
  38   38   38     As   33  --   3.21091508E+02  3.48286226E+01  4.87014609E-04  1.72612317E+01
  39   39   39     As   33  --   2.77675763E+02  3.37647842E+01 -1.81565904E+00  1.72128113E+01
  40   40   40     Ba   56  --   1.76119768E+02  5.27715571E+01 -1.29694896E-01  8.38776976E+00
  41   41   41     Ba   56  --   1.80668609E+02  5.25982366E+01 -2.53597175E-03  8.36825341E+00
  42   42   42     Ba   56  --   1.92095656E+02  5.29798281E+01 -7.56446835E-02  8.37591482E+00
  43   43   43     Ba   56  --   1.82254058E+02  5.29811073E+01  2.23135301E+00  8.50756492E+00
  44   44   44     Ba   56  --   1.82611157E+02  5.66943668E+01 -1.55934615E-01  8.37195721E+00
  45   45   45     Ba   56  --   1.77463193E+02  5.26470907E+01  1.76706481E-01  8.38290982E+00
  46   46   46     Ba   56  --   1.82449162E+02  5.26817760E+01 -1.70144432E+00  8.44517091E+00
  47   47   47     Ba   56  --   1.85842261E+02  1.26345758E+02  1.83271377E+01  8.41530689E+00
  48   48   48     Ba   56  --   1.81723019E+02  5.53481680E+01 -4.09466109E-02  8.37450992E+00
  49   49   49     Ba   56  --   1.98708394E+02  5.35679741E+01 -4.86664599E-01  8.35560867E+00
  50   50   50     Ba   56  --   1.88051045E+02  5.25142410E+01 -2.43150425E-01  8.37554482E+00
  51   51   51     Ba   56  --   1.82025150E+02  5.34983426E+01  5.38273373E-01  8.49306027E+00
------------------------------------------------------------------------------------------------
  Sum                            9.78680156E+03  1.42893551E+03  7.64777131E-12  3.95999999E+02
```

critic2 took 33.6 s, reading the grids included, with 16 threads (AMD EPYC).

The basins hold 396.000 of the cell's 396 valence electrons, and fill 1450.25 of its 1450.25 Å³. An atom's charge is the valence count that the calculation gives it, less the electrons N in its basin. Its radius is that of a sphere of the basin's volume.

| Site | Atoms | Fractional position | Valence | N | Charge (e) | Volume (Å³) | Radius (Å) |
| --- | --- | --- | --- | --- | --- | --- | --- |
| Ba1 | 1 | 0.665 0.189 0.926 | 10 | 8.388 | +1.612 | 26.10 | 1.84 |
| Ba2 | 1 | 0.603 0.936 0.185 | 10 | 8.368 | +1.632 | 26.77 | 1.86 |
| Ba3 | 1 | 0.699 0.847 0.776 | 10 | 8.376 | +1.624 | 28.47 | 1.89 |
| Ba4 | 1 | 0.100 0.062 0.376 | 10 | 8.508 | +1.492 | 27.01 | 1.86 |
| Ba5 | 1 | 0.625 0.574 0.044 | 10 | 8.372 | +1.628 | 27.06 | 1.86 |
| Ba6 | 1 | 0.121 0.260 0.109 | 10 | 8.383 | +1.617 | 26.30 | 1.84 |
| Ba7 | 1 | 0.594 0.317 0.303 | 10 | 8.445 | +1.555 | 27.04 | 1.86 |
| Ba8 | 1 | 0.242 0.145 0.720 | 10 | 8.415 | +1.585 | 27.54 | 1.87 |
| Ba9 | 1 | 0.149 0.874 0.983 | 10 | 8.374 | +1.626 | 26.93 | 1.86 |
| Ba10 | 1 | 0.172 0.505 0.840 | 10 | 8.356 | +1.644 | 29.45 | 1.92 |
| Ba11 | 1 | 0.064 0.618 0.258 | 10 | 8.376 | +1.624 | 27.87 | 1.88 |
| Ba12 | 1 | 0.778 0.380 0.650 | 10 | 8.493 | +1.507 | 26.97 | 1.86 |
| Mg1 | 1 | 0.333 0.900 0.561 | 2 | 0.432 | +1.568 | 7.20 | 1.20 |
| Mg2 | 1 | 0.202 0.738 0.456 | 2 | 0.425 | +1.575 | 6.88 | 1.18 |
| Mg3 | 1 | 0.833 0.685 0.574 | 2 | 0.437 | +1.563 | 7.10 | 1.19 |
| Mg4 | 1 | 0.691 0.862 0.449 | 2 | 0.427 | +1.573 | 6.72 | 1.17 |
| Mg5 | 1 | 0.798 0.083 0.547 | 2 | 0.431 | +1.569 | 7.31 | 1.20 |
| Mg6 | 1 | 0.643 0.569 0.441 | 2 | 0.427 | +1.573 | 6.70 | 1.17 |
| Mg7 | 1 | 0.264 0.436 0.531 | 2 | 0.409 | +1.591 | 6.88 | 1.18 |
| Be1 | 1 | 0.930 0.365 0.460 | 2 | 0.421 | +1.579 | 2.77 | 0.87 |
| Be2 | 1 | 0.393 0.209 0.497 | 2 | 0.485 | +1.515 | 3.60 | 0.95 |
| As1 | 1 | 0.981 0.883 0.534 | 15 | 17.243 | -2.243 | 46.46 | 2.23 |
| As2 | 1 | 0.996 0.557 0.468 | 15 | 17.262 | -2.262 | 42.99 | 2.17 |
| As3 | 1 | 0.593 0.351 0.490 | 15 | 17.235 | -2.235 | 41.38 | 2.15 |
| As4 | 1 | 0.527 0.057 0.458 | 15 | 17.217 | -2.217 | 46.01 | 2.22 |
| As5 | 1 | 0.489 0.700 0.534 | 15 | 17.261 | -2.261 | 47.58 | 2.25 |
| As6 | 1 | 0.087 0.227 0.538 | 15 | 17.213 | -2.213 | 41.15 | 2.14 |
| Cl1 | 1 | 0.834 0.843 0.322 | 7 | 7.860 | -0.860 | 31.90 | 1.97 |
| Cl2 | 1 | 0.809 0.616 0.713 | 7 | 7.861 | -0.861 | 38.96 | 2.10 |
| Cl3 | 1 | 0.865 0.751 0.117 | 7 | 7.809 | -0.809 | 34.23 | 2.01 |
| Cl4 | 1 | 0.895 0.388 0.977 | 7 | 7.806 | -0.806 | 34.00 | 2.01 |
| Cl5 | 1 | 0.913 0.698 0.906 | 7 | 7.815 | -0.815 | 35.56 | 2.04 |
| Cl6 | 1 | 0.358 0.753 0.121 | 7 | 7.813 | -0.813 | 35.12 | 2.03 |
| Cl7 | 1 | 0.852 0.130 0.240 | 7 | 7.807 | -0.807 | 31.75 | 1.96 |
| Cl8 | 1 | 0.300 0.828 0.325 | 7 | 7.862 | -0.862 | 32.87 | 1.99 |
| Cl9 | 1 | 0.858 0.446 0.168 | 7 | 7.798 | -0.798 | 30.86 | 1.95 |
| Cl10 | 1 | 0.688 0.103 0.679 | 7 | 7.867 | -0.867 | 32.00 | 1.97 |
| Cl11 | 1 | 0.395 0.388 0.978 | 7 | 7.809 | -0.809 | 34.69 | 2.02 |
| Cl12 | 1 | 0.436 0.010 0.860 | 7 | 7.799 | -0.799 | 31.39 | 1.96 |
| Cl13 | 1 | 0.947 0.005 0.846 | 7 | 7.804 | -0.804 | 32.34 | 1.98 |
| Cl14 | 1 | 0.347 0.446 0.179 | 7 | 7.807 | -0.807 | 32.17 | 1.97 |
| Cl15 | 1 | 0.312 0.887 0.699 | 7 | 7.860 | -0.860 | 38.81 | 2.10 |
| Cl16 | 1 | 0.365 0.143 0.235 | 7 | 7.804 | -0.804 | 31.68 | 1.96 |
| Cl17 | 1 | 0.019 0.342 0.346 | 7 | 7.891 | -0.891 | 30.76 | 1.94 |
| Cl18 | 1 | 0.218 0.459 0.663 | 7 | 7.864 | -0.864 | 32.88 | 1.99 |
| Cl19 | 1 | 0.380 0.060 0.052 | 7 | 7.810 | -0.810 | 34.17 | 2.01 |
| Cl20 | 1 | 0.417 0.695 0.898 | 7 | 7.816 | -0.816 | 36.59 | 2.06 |
| Cl21 | 1 | 0.960 0.297 0.800 | 7 | 7.794 | -0.794 | 29.88 | 1.93 |
| Cl22 | 1 | 0.888 0.061 0.051 | 7 | 7.809 | -0.809 | 34.65 | 2.02 |
| Cl23 | 1 | 0.474 0.320 0.790 | 7 | 7.801 | -0.801 | 31.57 | 1.96 |
| Cl24 | 1 | 0.604 0.585 0.307 | 7 | 7.853 | -0.853 | 33.17 | 1.99 |

For an error bar the charges were found again in r²SCAN with lighter settings: 500 eV, a 2×1×1 mesh, a grid of 100×162×250 points and no rVV10.

```
* Integrated atomic properties
# Integrable properties 1 to 4
# Id   cp   ncp   Name  Z   mult     Volume            Pop             Lap          electrons
  1    1    1      Be   4   --   1.88208648E+01  2.42740690E+00  9.94422823E-02  4.22135805E-01
  2    2    2      Be   4   --   2.45549991E+01  2.48199408E+00 -3.90334887E-02  4.89314815E-01
  3    3    3      Mg   12  --   4.87251125E+01  1.04326667E+01  1.46344078E-01  4.30538665E-01
  4    4    4      Mg   12  --   4.65961732E+01  1.03320402E+01 -1.22181697E-01  4.25311361E-01
  5    5    5      Mg   12  --   4.81338242E+01  1.03470196E+01 -1.33867613E-02  4.38292031E-01
  6    6    6      Mg   12  --   4.54784522E+01  1.04307803E+01  2.50636844E-01  4.26949869E-01
  7    7    7      Mg   12  --   4.94904776E+01  1.02643302E+01 -1.72756428E-01  4.31118407E-01
  8    8    8      Mg   12  --   4.53659457E+01  1.03406859E+01  4.39608942E-01  4.26213875E-01
  9    9    9      Mg   12  --   4.66682967E+01  1.01466321E+01  1.43098391E-02  4.09766992E-01
  10   10   10     Cl   17  --   2.15138902E+02  1.72354827E+01 -4.38712065E-01  7.85961960E+00
  11   11   11     Cl   17  --   2.62735775E+02  1.79513543E+01 -2.13620192E-01  7.86077203E+00
  12   12   12     Cl   17  --   2.30987123E+02  1.73325413E+01  1.46720446E-01  7.81123777E+00
  13   13   13     Cl   17  --   2.29478758E+02  1.74980916E+01  1.33096877E-01  7.80866036E+00
  14   14   14     Cl   17  --   2.39911056E+02  1.75291452E+01  2.44481117E-01  7.81646449E+00
  15   15   15     Cl   17  --   2.36953991E+02  1.81016873E+01  1.88044359E-01  7.81493708E+00
  16   16   16     Cl   17  --   2.14300861E+02  1.92963886E+01 -1.37136573E-02  7.80936850E+00
  17   17   17     Cl   17  --   2.21701015E+02  1.80197981E+01  3.54011522E-01  7.86244791E+00
  18   18   18     Cl   17  --   2.08285847E+02  1.80151451E+01 -1.69472671E-01  7.80010400E+00
  19   19   19     Cl   17  --   2.15935135E+02  1.82177684E+01 -8.96591926E-01  7.86763146E+00
  20   20   20     Cl   17  --   2.34129624E+02  1.73180663E+01 -1.72168528E-01  7.81088697E+00
  21   21   21     Cl   17  --   2.11890022E+02  1.73896847E+01 -1.35154508E-01  7.80065916E+00
  22   22   22     Cl   17  --   2.18265053E+02  1.73919298E+01  5.62313320E-01  7.80578416E+00
  23   23   23     Cl   17  --   2.17132003E+02  1.74195137E+01  1.07934959E-01  7.80894291E+00
  24   24   24     Cl   17  --   2.62145850E+02  1.77286097E+01  6.69066340E-02  7.85936732E+00
  25   25   25     Cl   17  --   2.13858250E+02  1.76409383E+01  1.16961275E+00  7.80582596E+00
  26   26   26     Cl   17  --   2.07625585E+02  1.74314938E+01 -4.97407722E+00  7.89171133E+00
  27   27   27     Cl   17  --   2.21981762E+02  1.75176609E+01 -5.03176161E-01  7.86435014E+00
  28   28   28     Cl   17  --   2.30634450E+02  1.91362443E+01  4.31402450E-01  7.81217607E+00
  29   29   29     Cl   17  --   2.46816691E+02  1.72035644E+01 -2.50748021E-03  7.81790160E+00
  30   30   30     Cl   17  --   2.01707516E+02  2.00776068E+01 -4.31918799E-01  7.79582734E+00
  31   31   31     Cl   17  --   2.33860061E+02  1.86867090E+01 -1.25546824E-01  7.81135850E+00
  32   32   32     Cl   17  --   2.13128071E+02  1.73780720E+01  1.54935406E-01  7.80345923E+00
  33   33   33     Cl   17  --   2.23853647E+02  1.75657145E+01 -2.59002835E-01  7.85293908E+00
  34   34   34     As   33  --   3.13243215E+02  3.44220765E+01 -3.71976469E-01  1.72446056E+01
  35   35   35     As   33  --   2.89970215E+02  3.46508121E+01  6.51093923E-01  1.72661237E+01
  36   36   36     As   33  --   2.78963541E+02  3.41542836E+01 -8.00199375E-01  1.72341368E+01
  37   37   37     As   33  --   3.10511970E+02  3.37340680E+01  4.16433463E+00  1.72223190E+01
  38   38   38     As   33  --   3.20483735E+02  3.38718743E+01  1.53360244E-01  1.72586034E+01
  39   39   39     As   33  --   2.77509422E+02  3.39551305E+01  5.30350116E-01  1.72163028E+01
  40   40   40     Ba   56  --   1.76072822E+02  5.08227496E+01 -1.36881741E-01  8.38398000E+00
  41   41   41     Ba   56  --   1.80616330E+02  5.17322664E+01  3.51874011E-03  8.36398026E+00
  42   42   42     Ba   56  --   1.91988926E+02  5.81652813E+01  2.94536851E-02  8.37166673E+00
  43   43   43     Ba   56  --   1.82256860E+02  1.04412216E+02 -1.56644585E+00  8.50455129E+00
  44   44   44     Ba   56  --   1.82644570E+02  5.34604945E+01 -9.22000366E-02  8.36796398E+00
  45   45   45     Ba   56  --   1.77394827E+02  5.61776635E+01  1.46883354E-01  8.37885337E+00
  46   46   46     Ba   56  --   1.82395025E+02  5.17244862E+01  2.71507181E-01  8.44070001E+00
  47   47   47     Ba   56  --   1.85815661E+02  5.29828047E+01  4.01641333E-01  8.41172705E+00
  48   48   48     Ba   56  --   1.81743123E+02  5.23321645E+01 -2.83943778E-02  8.37053370E+00
  49   49   49     Ba   56  --   1.98804465E+02  5.69475712E+01  8.57194250E-01  8.35164932E+00
  50   50   50     Ba   56  --   1.88100014E+02  5.17813728E+01  1.71741121E-01  8.37174304E+00
  51   51   51     Ba   56  --   1.81995645E+02  5.16622471E+01 -2.11761316E-01  8.48848278E+00
------------------------------------------------------------------------------------------------
  Sum                            9.78680156E+03  1.40327633E+03 -5.18670107E-11  3.95999998E+02
```

critic2 took 16.6 s, reading the grids included, with 16 threads (AMD EPYC).

Then they were found with those settings in the hybrid HSE06.

```
       N       E                     dE             d eps       ncg     rms          rms(c)
DAV:   1    -0.263339728721E+03   -0.26334E+03   -0.16775E+01  1224   0.124E+01    0.694E+00
DAV:   2    -0.263426015754E+03   -0.86287E-01   -0.54856E-01  1560   0.300E+00    0.610E+00
DAV:   3    -0.263409784477E+03    0.16231E-01   -0.32282E-02  1408   0.609E-01    0.462E+00
DAV:   4    -0.263398040837E+03    0.11744E-01   -0.89463E-03  1072   0.222E-01    0.343E+00
DAV:   5    -0.263392927063E+03    0.51138E-02   -0.52783E-03   960   0.194E-01    0.254E+00
DAV:   6    -0.263390719756E+03    0.22073E-02   -0.25629E-03   880   0.207E-01    0.188E+00
DAV:   7    -0.263389728872E+03    0.99088E-03   -0.13180E-03   720   0.181E-01    0.140E+00
DAV:   8    -0.263389280354E+03    0.44852E-03   -0.89056E-04   640   0.201E-01    0.105E+00
DAV:   9    -0.263389107181E+03    0.17317E-03   -0.80616E-04   640   0.168E-01    0.786E-01
DAV:  10    -0.263389071247E+03    0.35934E-04   -0.62970E-04   640   0.168E-01    0.588E-01
DAV:  11    -0.263389092513E+03   -0.21266E-04   -0.49676E-04   616   0.132E-01    0.437E-01
DAV:  12    -0.263389133121E+03   -0.40608E-04   -0.35746E-04   616   0.125E-01    0.326E-01
DAV:  13    -0.263389174480E+03   -0.41359E-04   -0.25810E-04   616   0.956E-02    0.243E-01
DAV:  14    -0.263389210681E+03   -0.36201E-04   -0.17686E-04   592   0.878E-02
   1 F= -.26338921E+03 E0= -.26338921E+03  d E =-.439566E-15
```

```
* Integrated atomic properties
# Integrable properties 1 to 4
# Id   cp   ncp   Name  Z   mult     Volume            Pop             Lap          electrons
  1    1    1      Be   4   --   1.98182490E+01  2.45483952E+00  1.17464656E-01  4.49029821E-01
  2    2    2      Be   4   --   2.57718737E+01  2.50725237E+00 -4.85362928E-02  5.14066300E-01
  3    3    3      Mg   12  --   4.95664680E+01  1.04538217E+01  1.39607524E-01  4.50325543E-01
  4    4    4      Mg   12  --   4.73905121E+01  1.03528530E+01 -9.44000336E-02  4.44760695E-01
  5    5    5      Mg   12  --   4.89752221E+01  1.03683340E+01 -4.60939782E-02  4.58204437E-01
  6    6    6      Mg   12  --   4.61650821E+01  1.04509703E+01  2.07051220E-01  4.45814996E-01
  7    7    7      Mg   12  --   5.03452328E+01  1.02867777E+01 -2.09179944E-01  4.52165891E-01
  8    8    8      Mg   12  --   4.60945057E+01  1.03611683E+01  4.36754242E-01  4.45340318E-01
  9    9    9      Mg   12  --   4.73797162E+01  1.01663825E+01 -4.44344366E-03  4.28095777E-01
  10   10   10     Cl   17  --   2.15003297E+02  1.72350291E+01 -4.03202067E-01  7.85932065E+00
  11   11   11     Cl   17  --   2.62937481E+02  1.79504546E+01 -1.83007184E-01  7.86250974E+00
  12   12   12     Cl   17  --   2.31300714E+02  1.73354993E+01  1.14971168E-01  7.81537487E+00
  13   13   13     Cl   17  --   2.29776073E+02  1.75013626E+01  7.95313317E-02  7.81238765E+00
  14   14   14     Cl   17  --   2.40213367E+02  1.75316467E+01  2.79802032E-01  7.82138732E+00
  15   15   15     Cl   17  --   2.37297960E+02  1.81046784E+01  1.94219904E-01  7.81931905E+00
  16   16   16     Cl   17  --   2.14481994E+02  1.92995504E+01 -1.84576823E-01  7.81233861E+00
  17   17   17     Cl   17  --   2.21629232E+02  1.80196464E+01  3.36584482E-01  7.86270775E+00
  18   18   18     Cl   17  --   2.08547567E+02  1.80184815E+01 -1.57757848E-01  7.80337524E+00
  19   19   19     Cl   17  --   2.15795629E+02  1.82182311E+01 -8.48950379E-01  7.86750162E+00
  20   20   20     Cl   17  --   2.34467288E+02  1.73212334E+01 -1.76524339E-01  7.81462812E+00
  21   21   21     Cl   17  --   2.12192805E+02  1.73928524E+01 -1.28173677E-01  7.80386205E+00
  22   22   22     Cl   17  --   2.18419790E+02  1.73951104E+01  3.92057590E-01  7.80935450E+00
  23   23   23     Cl   17  --   2.17324313E+02  1.74227040E+01  1.06132526E-01  7.81237762E+00
  24   24   24     Cl   17  --   2.62321408E+02  1.77280122E+01  1.67990480E-01  7.86096913E+00
  25   25   25     Cl   17  --   2.14049218E+02  1.76435971E+01  1.22272535E+00  7.80847028E+00
  26   26   26     Cl   17  --   2.07581823E+02  1.74324271E+01 -4.87947140E+00  7.89211485E+00
  27   27   27     Cl   17  --   2.21960004E+02  1.75191417E+01 -4.65258563E-01  7.86596755E+00
  28   28   28     Cl   17  --   2.30917803E+02  1.91392194E+01  3.95005308E-01  7.81535924E+00
  29   29   29     Cl   17  --   2.47079758E+02  1.72060530E+01 -1.84681190E-02  7.82309592E+00
  30   30   30     Cl   17  --   2.01904526E+02  2.00805305E+01 -3.88870288E-01  7.79824317E+00
  31   31   31     Cl   17  --   2.34183070E+02  1.86897885E+01 -1.44417374E-01  7.81464089E+00
  32   32   32     Cl   17  --   2.13275526E+02  1.73810855E+01  1.32174089E-01  7.80635066E+00
  33   33   33     Cl   17  --   2.23841606E+02  1.75659623E+01 -2.84293142E-01  7.85327280E+00
  34   34   34     As   33  --   3.12581888E+02  3.43945104E+01  1.09994643E-01  1.72176274E+01
  35   35   35     As   33  --   2.89292333E+02  3.46205525E+01  5.33829247E-01  1.72357399E+01
  36   36   36     As   33  --   2.78191656E+02  3.41257678E+01 -7.74635743E-01  1.72046910E+01
  37   37   37     As   33  --   3.09966970E+02  3.37069140E+01  4.23075366E+00  1.71946892E+01
  38   38   38     As   33  --   3.19537051E+02  3.38404445E+01  1.31314405E-01  1.72278440E+01
  39   39   39     As   33  --   2.76904816E+02  3.39283090E+01  7.10068063E-01  1.71883600E+01
  40   40   40     Ba   56  --   1.75453215E+02  5.08169427E+01 -1.31327629E-01  8.37722684E+00
  41   41   41     Ba   56  --   1.80003837E+02  5.17260849E+01  1.53039743E-03  8.35758313E+00
  42   42   42     Ba   56  --   1.91367174E+02  5.81578849E+01 -1.82947044E-02  8.36473127E+00
  43   43   43     Ba   56  --   1.81547589E+02  1.04407554E+02 -1.88546868E+00  8.49939258E+00
  44   44   44     Ba   56  --   1.82000974E+02  5.34541030E+01 -9.94309579E-02  8.36158084E+00
  45   45   45     Ba   56  --   1.76771167E+02  5.61717938E+01  2.07192664E-01  8.37226299E+00
  46   46   46     Ba   56  --   1.81792783E+02  5.17190055E+01  2.58138301E-01  8.43447708E+00
  47   47   47     Ba   56  --   1.85159025E+02  5.29762742E+01  2.80192892E-01  8.40431298E+00
  48   48   48     Ba   56  --   1.81091008E+02  5.23258727E+01 -1.45590194E-02  8.36413139E+00
  49   49   49     Ba   56  --   1.98356359E+02  5.69412489E+01  8.34923570E-01  8.34575644E+00
  50   50   50     Ba   56  --   1.87485019E+02  5.17741045E+01  1.71768074E-01  8.36430730E+00
  51   51   51     Ba   56  --   1.81289585E+02  5.16573973E+01 -2.02436190E-01  8.48255000E+00
------------------------------------------------------------------------------------------------
  Sum                            9.78680156E+03  1.40327946E+03 -1.27706179E-11  3.95999998E+02
```

The error bar is the root of the sum of the squares of the two changes in each element's mean. It covers the settings and the choice between these two functionals, and not the choice of how to divide space.

| Element | First run (e) | Lighter settings (e) | HSE06 (e) | ± |
| --- | --- | --- | --- | --- |
| Ba | +1.596 | +1.600 | +1.606 | 0.008 |
| Mg | +1.573 | +1.573 | +1.554 | 0.020 |
| Be | +1.547 | +1.544 | +1.518 | 0.026 |
| As | -2.239 | -2.240 | -2.211 | 0.029 |
| Cl | -0.826 | -0.827 | -0.830 | 0.003 |

Hirshfeld's rule divides space otherwise. It shares the density at each point among the atoms in proportion to their free, neutral densities, and usually gives smaller charges. Here it was applied to the smooth valence density of the first run.

```
* Integrated atomic properties
# Integrable properties 1 to 4
# Id   cp   ncp   Name  Z   mult     Volume            Pop             Lap          electrons
  1    1    1      Be   4   --   8.69720309E+01  3.93800546E+00  1.36479388E+00  1.97406209E+00
  2    2    2      Be   4   --   9.88196177E+01  3.96714829E+00  1.01845960E+00  2.01899460E+00
  3    3    3      Mg   12  --   1.53532835E+02  1.18111369E+01  1.26167911E+00  1.80874039E+00
  4    4    4      Mg   12  --   1.40642535E+02  1.16625259E+01  1.26283406E+00  1.82430937E+00
  5    5    5      Mg   12  --   1.50492031E+02  1.18589037E+01  1.23442937E+00  1.82604296E+00
  6    6    6      Mg   12  --   1.36069754E+02  1.16924665E+01  1.25581692E+00  1.84018553E+00
  7    7    7      Mg   12  --   1.45010496E+02  1.16639658E+01  1.22989176E+00  1.79823692E+00
  8    8    8      Mg   12  --   1.35893768E+02  1.17798134E+01  1.25962778E+00  1.84891800E+00
  9    9    9      Mg   12  --   1.39609386E+02  1.17074013E+01  1.23126669E+00  1.80716820E+00
  10   10   10     Cl   17  --   1.47238397E+02  1.69510956E+01 -1.60820728E+00  7.12682173E+00
  11   11   11     Cl   17  --   1.64017247E+02  1.87745352E+01 -1.63164884E+00  7.12748393E+00
  12   12   12     Cl   17  --   1.53769101E+02  1.74852611E+01 -1.57963111E+00  7.17723785E+00
  13   13   13     Cl   17  --   1.51774452E+02  1.68710132E+01 -1.57086696E+00  7.17612453E+00
  14   14   14     Cl   17  --   1.57035532E+02  1.69181784E+01 -1.56594205E+00  7.18449599E+00
  15   15   15     Cl   17  --   1.56014512E+02  1.69439406E+01 -1.56732297E+00  7.18178906E+00
  16   16   16     Cl   17  --   1.48175008E+02  1.78213786E+01 -1.58131946E+00  7.17578627E+00
  17   17   17     Cl   17  --   1.50622031E+02  1.69418952E+01 -1.61449965E+00  7.13003580E+00
  18   18   18     Cl   17  --   1.45697902E+02  1.71091940E+01 -1.55690406E+00  7.17727954E+00
  19   19   19     Cl   17  --   1.45341267E+02  1.68464323E+01 -1.70690946E+00  7.09863333E+00
  20   20   20     Cl   17  --   1.53207191E+02  1.68184104E+01 -1.57955867E+00  7.17397677E+00
  21   21   21     Cl   17  --   1.46288921E+02  1.75044394E+01 -1.57377672E+00  7.17274387E+00
  22   22   22     Cl   17  --   1.50404103E+02  1.72024998E+01 -1.56142109E+00  7.17829167E+00
  23   23   23     Cl   17  --   1.50503169E+02  1.68776435E+01 -1.54885098E+00  7.18422726E+00
  24   24   24     Cl   17  --   1.66256529E+02  1.68132333E+01 -1.54556270E+00  7.14384891E+00
  25   25   25     Cl   17  --   1.46338373E+02  1.68124496E+01 -1.60412632E+00  7.16164721E+00
  26   26   26     Cl   17  --   1.41568589E+02  1.68653892E+01 -1.78715867E+00  7.05246700E+00
  27   27   27     Cl   17  --   1.51117216E+02  1.74639430E+01 -1.58444904E+00  7.13560618E+00
  28   28   28     Cl   17  --   1.51871446E+02  1.69170934E+01 -1.57279415E+00  7.17858007E+00
  29   29   29     Cl   17  --   1.59526773E+02  1.73888056E+01 -1.57517139E+00  7.18314128E+00
  30   30   30     Cl   17  --   1.42196491E+02  1.71191163E+01 -1.57309761E+00  7.16828887E+00
  31   31   31     Cl   17  --   1.52679130E+02  1.68470898E+01 -1.58573004E+00  7.17210511E+00
  32   32   32     Cl   17  --   1.47513647E+02  1.84427165E+01 -1.57413637E+00  7.17633537E+00
  33   33   33     Cl   17  --   1.52961280E+02  1.70685191E+01 -1.55543662E+00  7.12791089E+00
  34   34   34     As   33  --   1.72261575E+02  3.23749032E+01 -1.50260567E+00  1.52750624E+01
  35   35   35     As   33  --   1.61786068E+02  3.18663723E+01 -1.55039371E+00  1.52244121E+01
  36   36   36     As   33  --   1.57719951E+02  3.49265151E+01 -1.64766747E+00  1.52166078E+01
  37   37   37     As   33  --   1.71352510E+02  3.21446695E+01 -1.56850387E+00  1.52194953E+01
  38   38   38     As   33  --   1.81109626E+02  3.29001513E+01 -1.37087242E+00  1.52593944E+01
  39   39   39     As   33  --   1.61568736E+02  3.18342064E+01 -1.62060173E+00  1.52237217E+01
  40   40   40     Ba   56  --   3.28133844E+02  5.40710972E+01  3.23047124E+00  9.67520367E+00
  41   41   41     Ba   56  --   3.37089322E+02  5.39017589E+01  3.24520462E+00  9.65869281E+00
  42   42   42     Ba   56  --   3.60891462E+02  5.42547776E+01  3.06871542E+00  9.63584695E+00
  43   43   43     Ba   56  --   2.95483354E+02  5.42380682E+01  2.55888427E+00  9.74648271E+00
  44   44   44     Ba   56  --   3.43960192E+02  5.79823282E+01  3.19113124E+00  9.64808694E+00
  45   45   45     Ba   56  --   3.29866643E+02  5.39442669E+01  3.21684005E+00  9.66803375E+00
  46   46   46     Ba   56  --   3.05962066E+02  5.39637894E+01  2.85562389E+00  9.71790031E+00
  47   47   47     Ba   56  --   3.12427495E+02  1.27623046E+02  2.90749176E+00  9.68030574E+00
  48   48   48     Ba   56  --   3.44700953E+02  5.66344158E+01  3.18423489E+00  9.64892420E+00
  49   49   49     Ba   56  --   3.77104828E+02  5.48134294E+01  3.11043554E+00  9.58936186E+00
  50   50   50     Ba   56  --   3.28028146E+02  5.38165607E+01  3.11118574E+00  9.66305984E+00
  51   51   51     Ba   56  --   2.98194029E+02  5.47595090E+01  2.66614921E+00  9.73789010E+00
------------------------------------------------------------------------------------------------
  Sum                            9.78680156E+03  1.42893551E+03 -7.93496202E-09  3.95999999E+02
```

critic2 took 43.7 s, reading the grids included, with 16 threads (AMD EPYC).

| Element | Valence | Mean N | Hirshfeld charge (e) | Bader charge (e) |
| --- | --- | --- | --- | --- |
| Ba | 10 | 9.672 | +0.328 | +1.596 |
| Mg | 2 | 1.822 | +0.178 | +1.573 |
| Be | 2 | 1.997 | +0.003 | +1.547 |
| As | 15 | 15.236 | -0.236 | -2.239 |
| Cl | 7 | 7.157 | -0.157 | -0.826 |

The nominal charges are oxidation states that were assumed with the composition, and not calculated, so they need not be this structure's. Against them the mean Bader charges are Ba +1.60 for +2 (80%), Mg +1.57 for +2 (79%), Be +1.55 for +2 (77%), As -2.24 for -3 (75%) and Cl -0.83 for -1 (83%).

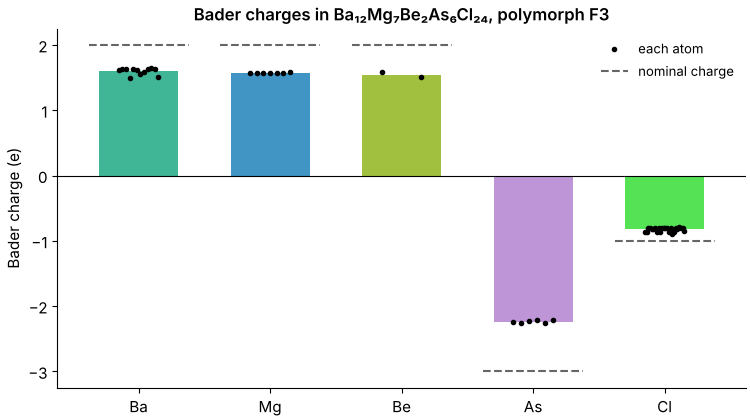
The Bader charge of each atom (dots) and each element's mean (bars), with the assumed nominal charges (dashed).

Neighbours are pairs with no third atom in the sphere that they span, and within 1.2 times either atom's nearest distance, with each distance scaled by the two covalent radii. A contact with under a fifth of the density of the densest one between the same elements is left out, as is one whose line dips twice. Along each pair's straight line the density of all electrons was interpolated, and its least value found. That lies close to the bond critical point of an unbent bond. It is low where closed shells touch, and higher where electrons are shared. Its place divides the distance into two radii.

| Pair | Distance (Å) | In the cell | Least density (e/Å³) | First radius (Å) | Second radius (Å) |
| --- | --- | --- | --- | --- | --- |
| Be2–As4 | 2.163 | 1 | 0.382 | 0.65 | 1.51 |
| Be2–As3 | 2.202 | 1 | 0.363 | 0.64 | 1.56 |
| Be2–As6 | 2.241 | 1 | 0.352 | 0.65 | 1.59 |
| Be1–As6 | 2.316 | 1 | 0.314 | 0.67 | 1.64 |
| Be1–As2 | 2.337 | 1 | 0.286 | 0.68 | 1.66 |
| Be1–As3 | 2.414 | 1 | 0.253 | 0.70 | 1.71 |
| Be1–Cl17 | 2.095 | 1 | 0.307 | 0.63 | 1.47 |
| Mg7–Cl18 | 2.359 | 1 | 0.241 | 0.92 | 1.44 |
| Mg6–Cl24 | 2.374 | 1 | 0.240 | 0.93 | 1.45 |
| Mg4–Cl1 | 2.393 | 1 | 0.225 | 0.93 | 1.46 |
| Mg1–Cl15 | 2.400 | 1 | 0.224 | 0.94 | 1.46 |
| Mg5–Cl10 | 2.418 | 1 | 0.214 | 0.94 | 1.47 |
| Mg2–Cl8 | 2.434 | 1 | 0.206 | 0.95 | 1.48 |
| Mg3–Cl2 | 2.454 | 1 | 0.199 | 0.96 | 1.50 |
| Mg3–As1 | 2.555 | 1 | 0.233 | 0.97 | 1.58 |
| Mg6–As5 | 2.558 | 1 | 0.222 | 0.97 | 1.59 |
| Mg4–As4 | 2.575 | 1 | 0.206 | 0.98 | 1.60 |
| Mg2–As2 | 2.578 | 1 | 0.211 | 0.98 | 1.60 |
| Mg2–As5 | 2.583 | 1 | 0.212 | 0.98 | 1.60 |
| Mg7–As3 | 2.596 | 1 | 0.202 | 0.99 | 1.61 |
| Mg7–As2 | 2.601 | 1 | 0.207 | 0.96 | 1.64 |
| Mg6–As2 | 2.605 | 1 | 0.199 | 0.96 | 1.64 |
| Mg3–As5 | 2.610 | 1 | 0.204 | 0.97 | 1.64 |
| Mg6–As3 | 2.612 | 1 | 0.197 | 0.97 | 1.65 |
| Mg1–As1 | 2.614 | 1 | 0.206 | 0.97 | 1.65 |
| Mg4–As5 | 2.615 | 1 | 0.220 | 0.97 | 1.65 |
| Mg5–As4 | 2.656 | 1 | 0.200 | 0.98 | 1.67 |
| Mg1–As5 | 2.663 | 1 | 0.189 | 0.99 | 1.68 |
| Mg5–As6 | 2.673 | 1 | 0.187 | 0.99 | 1.68 |
| Mg5–As1 | 2.695 | 1 | 0.177 | 1.00 | 1.70 |
| Mg4–As1 | 2.701 | 1 | 0.177 | 1.00 | 1.70 |
| Mg1–As4 | 2.703 | 1 | 0.188 | 1.00 | 1.70 |
| Mg3–As2 | 2.711 | 1 | 0.182 | 1.00 | 1.71 |
| Mg2–As1 | 2.715 | 1 | 0.175 | 1.00 | 1.71 |
| Mg7–As6 | 2.764 | 1 | 0.150 | 1.02 | 1.74 |
| Ba4–Cl16 | 3.009 | 1 | 0.188 | 1.53 | 1.47 |
| Ba8–Cl21 | 3.034 | 1 | 0.178 | 1.52 | 1.52 |
| Ba3–Cl13 | 3.045 | 1 | 0.175 | 1.52 | 1.52 |
| Ba1–Cl21 | 3.048 | 1 | 0.172 | 1.52 | 1.52 |
| Ba1–Cl22 | 3.061 | 1 | 0.168 | 1.53 | 1.53 |
| Ba3–Cl12 | 3.073 | 1 | 0.164 | 1.54 | 1.54 |
| Ba6–Cl9 | 3.078 | 1 | 0.163 | 1.54 | 1.54 |
| Ba1–Cl23 | 3.081 | 1 | 0.162 | 1.54 | 1.54 |
| Ba5–Cl9 | 3.082 | 1 | 0.161 | 1.54 | 1.54 |
| Ba12–Cl21 | 3.082 | 1 | 0.163 | 1.54 | 1.54 |
| Ba7–Cl16 | 3.085 | 1 | 0.159 | 1.54 | 1.54 |
| Ba1–Cl12 | 3.089 | 1 | 0.158 | 1.54 | 1.54 |
| Ba7–Cl7 | 3.092 | 1 | 0.157 | 1.55 | 1.55 |
| Ba6–Cl7 | 3.095 | 1 | 0.158 | 1.55 | 1.55 |
| Ba10–Cl21 | 3.096 | 1 | 0.156 | 1.55 | 1.55 |
| Ba6–Cl11 | 3.106 | 1 | 0.153 | 1.55 | 1.55 |
| Ba1–Cl19 | 3.107 | 1 | 0.153 | 1.55 | 1.55 |
| Ba9–Cl12 | 3.109 | 1 | 0.152 | 1.55 | 1.55 |
| Ba2–Cl16 | 3.110 | 1 | 0.150 | 1.55 | 1.55 |
| Ba2–Cl1 | 3.110 | 1 | 0.152 | 1.55 | 1.55 |
| Ba6–Cl16 | 3.116 | 1 | 0.149 | 1.56 | 1.56 |
| Ba7–Cl9 | 3.117 | 1 | 0.149 | 1.56 | 1.56 |
| Ba4–Cl7 | 3.118 | 1 | 0.150 | 1.56 | 1.56 |
| Ba2–Cl3 | 3.121 | 1 | 0.149 | 1.56 | 1.56 |
| Ba8–Cl23 | 3.122 | 1 | 0.149 | 1.56 | 1.56 |
| Ba12–Cl23 | 3.122 | 1 | 0.149 | 1.56 | 1.56 |
| Ba8–Cl15 | 3.127 | 1 | 0.149 | 1.56 | 1.56 |
| Ba3–Cl2 | 3.129 | 1 | 0.145 | 1.56 | 1.56 |
| Ba10–Cl4 | 3.131 | 1 | 0.145 | 1.57 | 1.57 |
| Ba9–Cl13 | 3.135 | 1 | 0.144 | 1.57 | 1.57 |
| Ba9–Cl22 | 3.139 | 1 | 0.142 | 1.57 | 1.57 |
| Ba12–Cl2 | 3.140 | 1 | 0.142 | 1.57 | 1.57 |
| Ba9–Cl6 | 3.142 | 1 | 0.143 | 1.57 | 1.57 |
| Ba2–Cl19 | 3.143 | 1 | 0.142 | 1.57 | 1.57 |
| Ba5–Cl6 | 3.154 | 1 | 0.139 | 1.58 | 1.58 |
| Ba6–Cl4 | 3.154 | 1 | 0.138 | 1.58 | 1.58 |
| Ba5–Cl4 | 3.157 | 1 | 0.138 | 1.58 | 1.58 |
| Ba9–Cl3 | 3.158 | 1 | 0.138 | 1.58 | 1.58 |
| Ba6–Cl19 | 3.159 | 1 | 0.138 | 1.58 | 1.58 |
| Ba5–Cl14 | 3.161 | 1 | 0.137 | 1.58 | 1.58 |
| Ba7–Cl24 | 3.161 | 1 | 0.139 | 1.58 | 1.58 |
| Ba7–Cl14 | 3.161 | 1 | 0.137 | 1.58 | 1.58 |
| Ba5–Cl11 | 3.164 | 1 | 0.135 | 1.58 | 1.58 |
| Ba1–Cl4 | 3.165 | 1 | 0.136 | 1.58 | 1.58 |
| Ba10–Cl5 | 3.165 | 1 | 0.137 | 1.58 | 1.58 |
| Ba8–Cl12 | 3.168 | 1 | 0.136 | 1.58 | 1.58 |
| Ba10–Cl11 | 3.168 | 1 | 0.134 | 1.58 | 1.58 |
| Ba3–Cl20 | 3.170 | 1 | 0.134 | 1.58 | 1.58 |
| Ba2–Cl22 | 3.174 | 1 | 0.132 | 1.59 | 1.59 |
| Ba10–Cl23 | 3.175 | 1 | 0.133 | 1.59 | 1.59 |
| Ba11–Cl14 | 3.177 | 1 | 0.133 | 1.59 | 1.59 |
| Ba1–Cl11 | 3.182 | 1 | 0.130 | 1.59 | 1.59 |
| Ba2–Cl6 | 3.185 | 1 | 0.130 | 1.59 | 1.59 |
| Ba10–Cl20 | 3.185 | 1 | 0.131 | 1.59 | 1.59 |
| Ba3–Cl5 | 3.186 | 1 | 0.130 | 1.59 | 1.59 |
| Ba6–Cl14 | 3.186 | 1 | 0.131 | 1.59 | 1.59 |
| Ba3–Cl15 | 3.188 | 1 | 0.130 | 1.59 | 1.59 |
| Ba5–Cl3 | 3.190 | 1 | 0.129 | 1.59 | 1.59 |
| Ba11–Cl3 | 3.192 | 1 | 0.128 | 1.60 | 1.60 |
| Ba11–Cl9 | 3.192 | 1 | 0.128 | 1.60 | 1.60 |
| Ba9–Cl5 | 3.198 | 1 | 0.127 | 1.60 | 1.60 |
| Ba9–Cl19 | 3.198 | 1 | 0.126 | 1.60 | 1.60 |
| Ba8–Cl13 | 3.199 | 1 | 0.126 | 1.60 | 1.60 |
| Ba7–Cl17 | 3.212 | 1 | 0.122 | 1.61 | 1.61 |
| Ba6–Cl22 | 3.215 | 1 | 0.121 | 1.61 | 1.61 |
| Ba5–Cl5 | 3.220 | 1 | 0.121 | 1.61 | 1.61 |
| Ba10–Cl18 | 3.222 | 1 | 0.115 | 1.61 | 1.61 |
| Ba2–Cl7 | 3.223 | 1 | 0.120 | 1.61 | 1.61 |
| Ba9–Cl20 | 3.229 | 1 | 0.119 | 1.61 | 1.61 |
| Ba8–Cl10 | 3.231 | 1 | 0.118 | 1.62 | 1.62 |
| Ba2–Cl8 | 3.239 | 1 | 0.112 | 1.62 | 1.62 |
| Ba5–Cl20 | 3.242 | 1 | 0.117 | 1.62 | 1.62 |
| Ba3–Cl10 | 3.259 | 1 | 0.110 | 1.63 | 1.63 |
| Ba4–Cl8 | 3.265 | 1 | 0.111 | 1.63 | 1.63 |
| Ba1–Cl13 | 3.267 | 1 | 0.109 | 1.63 | 1.63 |
| Ba11–Cl6 | 3.272 | 1 | 0.108 | 1.64 | 1.64 |
| Ba12–Cl10 | 3.286 | 1 | 0.104 | 1.64 | 1.64 |
| Ba4–Cl17 | 3.307 | 1 | 0.100 | 1.65 | 1.65 |
| Ba12–Cl18 | 3.319 | 1 | 0.101 | 1.66 | 1.66 |
| Ba11–Cl24 | 3.320 | 1 | 0.099 | 1.66 | 1.66 |
| Ba11–Cl1 | 3.354 | 1 | 0.090 | 1.68 | 1.68 |
| Ba11–Cl17 | 3.413 | 1 | 0.079 | 1.71 | 1.71 |
| Ba11–Cl8 | 3.416 | 1 | 0.082 | 1.71 | 1.71 |
| Ba4–Cl1 | 3.511 | 1 | 0.068 | 1.76 | 1.76 |
| Ba10–Cl2 | 3.692 | 1 | 0.045 | 1.85 | 1.85 |
| Mg7–Be1 | 2.973 | 1 | 0.115 | 1.13 | 1.84 |
| Ba12–As3 | 3.280 | 1 | 0.154 | 1.61 | 1.67 |
| Ba4–As1 | 3.301 | 1 | 0.149 | 1.62 | 1.68 |
| Ba7–As3 | 3.358 | 1 | 0.136 | 1.65 | 1.71 |
| Ba12–As6 | 3.446 | 1 | 0.116 | 1.69 | 1.76 |
| Ba4–As4 | 3.486 | 1 | 0.104 | 1.71 | 1.78 |
| Ba8–As6 | 3.501 | 1 | 0.107 | 1.68 | 1.82 |
| Ba4–As6 | 3.644 | 1 | 0.087 | 1.75 | 1.89 |
| Ba11–As2 | 3.654 | 1 | 0.082 | 1.75 | 1.90 |
| Ba12–As2 | 3.780 | 1 | 0.072 | 1.78 | 2.00 |
| Ba7–As4 | 3.805 | 1 | 0.061 | 1.83 | 1.98 |
| Mg1–Mg2 | 3.053 | 1 | 0.104 | 1.74 | 1.31 |
| Mg3–Mg4 | 3.061 | 1 | 0.108 | 1.29 | 1.78 |
| Mg1–Mg4 | 3.127 | 1 | 0.107 | 1.81 | 1.31 |
| Mg2–Mg3 | 3.199 | 1 | 0.097 | 1.31 | 1.89 |
| Mg3–Mg6 | 3.279 | 1 | 0.105 | 1.90 | 1.38 |
| Mg6–Mg7 | 3.292 | 1 | 0.093 | 1.98 | 1.32 |
| Ba12–Be1 | 3.430 | 1 | 0.067 | 1.82 | 1.61 |
| Ba7–Be2 | 3.631 | 1 | 0.062 | 1.85 | 1.78 |
| Ba4–Be2 | 3.723 | 1 | 0.057 | 1.86 | 1.86 |
| Ba4–Mg5 | 3.549 | 1 | 0.053 | 1.95 | 1.60 |
| Ba12–Mg3 | 3.672 | 1 | 0.044 | 1.98 | 1.69 |
| Ba4–Mg4 | 3.789 | 1 | 0.046 | 2.01 | 1.78 |
| Ba12–Mg7 | 3.884 | 1 | 0.044 | 1.98 | 1.90 |
| Ba4–Mg2 | 3.969 | 1 | 0.048 | 1.98 | 1.98 |
| Ba4–Mg1 | 4.033 | 1 | 0.051 | 1.98 | 2.06 |
| Ba11–Mg2 | 4.131 | 1 | 0.036 | 2.02 | 2.11 |

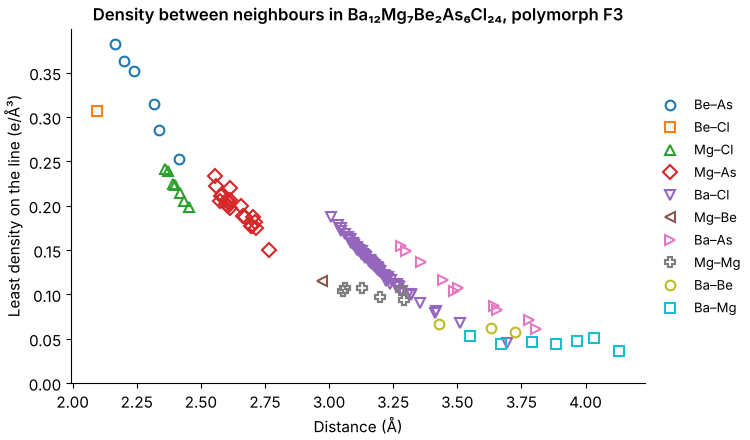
The least electron density on the straight line between each pair of neighbours, against their distance.

This is the density in e/Å³ along the densest contact of each pair of elements, against the share of the way from the first atom to the second.

| Share | Be–As, 2.16 Å | Be–Cl, 2.10 Å | Mg–Cl, 2.36 Å | Mg–As, 2.56 Å | Ba–Cl, 3.01 Å | Mg–Be, 2.97 Å | Ba–As, 3.28 Å | Mg–Mg, 3.06 Å | Ba–Be, 3.43 Å | Ba–Mg, 3.55 Å |
| --- | --- | --- | --- | --- | --- | --- | --- | --- | --- | --- |
| 0.15 | 2.51 | 2.8 | 11.4 | 8.77 | 16.8 | 4.97 | 11.3 | 4.41 | 9.12 | 7.73 |
| 0.20 | 0.795 | 0.826 | 3.92 | 2.74 | 4.38 | 1.28 | 3.11 | 1.1 | 2.68 | 2.4 |
| 0.25 | 0.433 | 0.379 | 1.35 | 0.894 | 2.02 | 0.376 | 1.57 | 0.323 | 1.38 | 1.25 |
| 0.30 | 0.382 | 0.307 | 0.523 | 0.369 | 1.18 | 0.163 | 0.874 | 0.149 | 0.727 | 0.643 |
| 0.35 | 0.405 | 0.337 | 0.28 | 0.243 | 0.679 | 0.119 | 0.467 | 0.114 | 0.359 | 0.31 |
| 0.40 | 0.447 | 0.405 | 0.242 | 0.239 | 0.383 | 0.116 | 0.259 | 0.108 | 0.177 | 0.151 |
| 0.45 | 0.503 | 0.506 | 0.289 | 0.279 | 0.235 | 0.121 | 0.172 | 0.108 | 0.0983 | 0.0835 |
| 0.50 | 0.58 | 0.651 | 0.391 | 0.342 | 0.188 | 0.13 | 0.155 | 0.108 | 0.0709 | 0.0591 |
| 0.55 | 0.678 | 0.855 | 0.549 | 0.428 | 0.214 | 0.142 | 0.183 | 0.108 | 0.0675 | 0.0534 |
| 0.60 | 0.824 | 1.13 | 0.782 | 0.553 | 0.31 | 0.155 | 0.247 | 0.109 | 0.0769 | 0.056 |
| 0.65 | 1.09 | 1.47 | 1.1 | 0.71 | 0.5 | 0.17 | 0.356 | 0.115 | 0.0939 | 0.0633 |
| 0.70 | 1.8 | 1.83 | 1.51 | 1.01 | 0.822 | 0.186 | 0.527 | 0.15 | 0.116 | 0.079 |
| 0.75 | 4.14 | 2.19 | 1.92 | 1.89 | 1.3 | 0.201 | 0.814 | 0.323 | 0.14 | 0.142 |
| 0.80 | 12.4 | 3.45 | 2.51 | 5.5 | 1.85 | 0.251 | 1.69 | 1.1 | 0.171 | 0.472 |
| 0.85 | 38.9 | 12.2 | 6.93 | 21.1 | 2.75 | 0.622 | 6.66 | 4.4 | 0.335 | 2.25 |

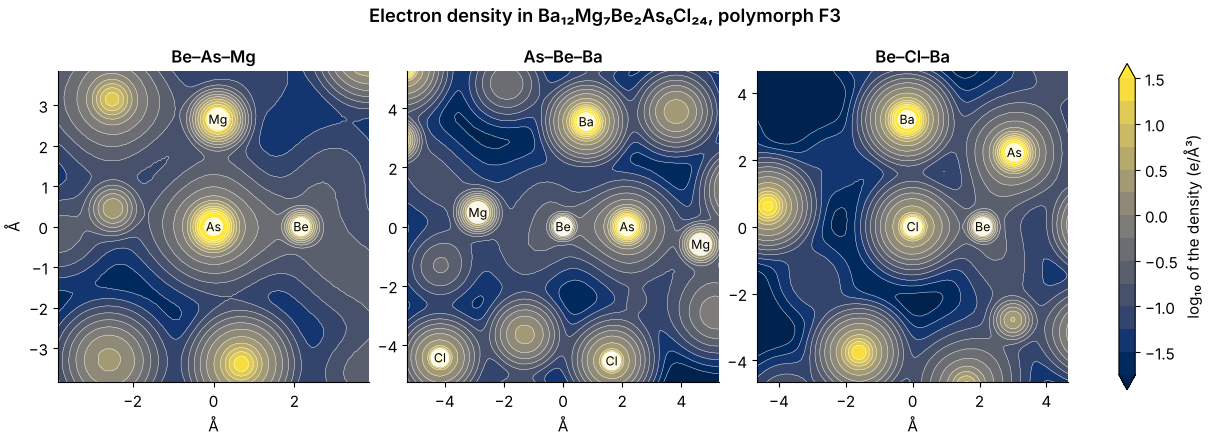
The density of all electrons in planes through Be–As–Mg, As–Be–Ba and Be–Cl–Ba, with contours a quarter of a decade apart. Atoms within 0.35 Å of a plane are labelled.

The electron localisation function, ELF, is near 1 where electrons pair, 0.5 in a uniform gas, and near 0 between closed shells. It was found from the smooth valence orbitals on a grid of 48×70×108 points, so it is only qualitative near a nucleus, and means nothing inside the cores. These are its values along the same lines.

| Share | Be–As | Be–Cl | Mg–Cl | Mg–As | Ba–Cl | Mg–Be | Ba–As | Mg–Mg | Ba–Be | Ba–Mg |
| --- | --- | --- | --- | --- | --- | --- | --- | --- | --- | --- |
| 0.25 | 0.59 | 0.28 | 0.17 | 0.39 | 0.90 | 0.08 | 0.90 | 0.07 | 0.90 | 0.90 |
| 0.30 | 0.76 | 0.53 | 0.35 | 0.61 | 0.89 | 0.15 | 0.85 | 0.14 | 0.84 | 0.83 |
| 0.35 | 0.84 | 0.71 | 0.54 | 0.75 | 0.81 | 0.22 | 0.68 | 0.20 | 0.65 | 0.64 |
| 0.40 | 0.86 | 0.81 | 0.68 | 0.81 | 0.54 | 0.28 | 0.34 | 0.25 | 0.28 | 0.27 |
| 0.45 | 0.85 | 0.85 | 0.76 | 0.84 | 0.19 | 0.31 | 0.15 | 0.28 | 0.07 | 0.08 |
| 0.50 | 0.83 | 0.87 | 0.82 | 0.84 | 0.11 | 0.34 | 0.19 | 0.29 | 0.04 | 0.04 |
| 0.55 | 0.80 | 0.88 | 0.85 | 0.81 | 0.23 | 0.37 | 0.44 | 0.30 | 0.06 | 0.06 |
| 0.60 | 0.78 | 0.89 | 0.87 | 0.78 | 0.57 | 0.40 | 0.69 | 0.28 | 0.11 | 0.10 |
| 0.65 | 0.74 | 0.88 | 0.88 | 0.77 | 0.79 | 0.41 | 0.75 | 0.25 | 0.17 | 0.13 |
| 0.70 | 0.67 | 0.85 | 0.86 | 0.73 | 0.86 | 0.39 | 0.75 | 0.18 | 0.21 | 0.13 |
| 0.75 | 0.56 | 0.79 | 0.82 | 0.64 | 0.88 | 0.32 | 0.74 | 0.10 | 0.20 | 0.08 |

| Pair | Mean ELF where the density is least |
| --- | --- |
| Be–As | 0.71 |
| Be–Cl | 0.53 |
| Mg–Cl | 0.66 |
| Mg–As | 0.73 |
| Ba–Cl | 0.08 |
| Mg–Be | 0.26 |
| Ba–As | 0.11 |
| Mg–Mg | 0.30 |
| Ba–Be | 0.05 |
| Ba–Mg | 0.05 |

Only the outer shell of Mg and Be counts in this ELF, which raises it beside those elements even where a bond is ionic. A high value there doesn't show covalent bonding.

Its maxima above 0.6 that lie over 0.45 Å from every nucleus mark bonding pairs, lone pairs, or the closed outer shell of an anion or a cation. One this close to a heavy atom can lie inside its core. In a void with almost no density the function is unreliable. Those over 0.5 Å beyond the nearest atom's covalent radius aren't listed. This is the highest beside each site.

| Nearest site | ELF | Fractional position | Distance (Å) | Next nearest | Its distance (Å) |
| --- | --- | --- | --- | --- | --- |
| Ba7 | 0.92 | 0.604 0.300 0.259 | 0.83 | Cl16 | 2.64 |
| Ba3 | 0.91 | 0.812 0.843 0.759 | 0.83 | Cl13 | 2.84 |
| Ba8 | 0.91 | 0.250 0.214 0.704 | 0.83 | Cl23 | 2.74 |
| Ba10 | 0.91 | 0.062 0.514 0.824 | 0.86 | Cl21 | 2.77 |
| Ba11 | 0.91 | 0.167 0.600 0.278 | 0.85 | Cl14 | 2.87 |
| Ba12 | 0.91 | 0.729 0.314 0.657 | 0.84 | Cl10 | 2.48 |
| Ba4 | 0.91 | 0.125 0.129 0.352 | 0.85 | Cl16 | 2.52 |
| Ba2 | 0.91 | 0.604 0.929 0.139 | 0.83 | Cl19 | 2.66 |
| Ba6 | 0.91 | 0.125 0.329 0.093 | 0.82 | Cl11 | 2.67 |
| Ba1 | 0.91 | 0.646 0.200 0.972 | 0.84 | Cl19 | 2.69 |
| Ba9 | 0.91 | 0.146 0.886 0.028 | 0.82 | Cl6 | 2.67 |
| Ba5 | 0.91 | 0.604 0.571 0.093 | 0.85 | Cl14 | 2.60 |
| Cl15 | 0.90 | 0.229 0.843 0.713 | 0.79 | Mg1 | 2.69 |
| Cl17 | 0.90 | 0.062 0.400 0.324 | 0.79 | Be1 | 2.46 |
| Cl24 | 0.89 | 0.562 0.643 0.287 | 0.79 | Mg6 | 2.84 |
| Cl8 | 0.89 | 0.417 0.829 0.315 | 0.83 | Ba2 | 2.69 |
| Cl1 | 0.89 | 0.917 0.886 0.315 | 0.77 | Mg4 | 2.70 |
| Cl2 | 0.89 | 0.896 0.586 0.731 | 0.78 | Mg3 | 2.92 |
| Cl21 | 0.89 | 0.896 0.257 0.833 | 0.81 | Ba1 | 2.27 |
| Cl10 | 0.89 | 0.729 0.157 0.694 | 0.79 | Ba12 | 2.65 |
| Cl23 | 0.89 | 0.521 0.286 0.824 | 0.78 | Ba1 | 2.31 |
| Cl7 | 0.89 | 0.792 0.086 0.222 | 0.80 | Ba2 | 2.43 |
| Cl18 | 0.89 | 0.250 0.400 0.685 | 0.79 | Cl23 | 2.63 |
| Cl12 | 0.89 | 0.354 0.986 0.889 | 0.76 | Ba9 | 2.36 |
| Cl14 | 0.89 | 0.292 0.400 0.157 | 0.83 | Ba6 | 2.36 |
| Cl13 | 0.89 | 0.875 0.057 0.852 | 0.80 | Ba1 | 2.52 |
| Cl9 | 0.89 | 0.938 0.400 0.157 | 0.80 | Ba6 | 2.29 |
| Cl20 | 0.89 | 0.479 0.657 0.926 | 0.78 | Ba5 | 2.49 |
| Cl16 | 0.89 | 0.292 0.157 0.204 | 0.80 | Ba6 | 2.35 |
| Cl4 | 0.89 | 0.833 0.429 0.000 | 0.77 | Ba5 | 2.40 |
| Cl19 | 0.89 | 0.312 0.014 0.037 | 0.82 | Ba9 | 2.39 |
| Cl5 | 0.89 | 0.979 0.743 0.917 | 0.76 | Ba9 | 2.45 |
| Cl6 | 0.89 | 0.292 0.729 0.157 | 0.78 | Ba11 | 2.51 |
| Cl3 | 0.89 | 0.792 0.714 0.102 | 0.77 | Ba5 | 2.43 |
| Cl11 | 0.89 | 0.333 0.414 0.944 | 0.79 | Ba10 | 2.38 |
| Cl22 | 0.89 | 0.958 0.100 0.065 | 0.76 | Ba6 | 2.47 |
| Be2 | 0.88 | 0.271 0.214 0.509 | 0.88 | As6 | 1.37 |
| Be1 | 0.87 | 0.000 0.314 0.491 | 0.92 | As6 | 1.40 |
| Mg3 | 0.86 | 0.896 0.786 0.574 | 1.27 | As1 | 1.38 |
| Mg5 | 0.86 | 0.958 0.143 0.537 | 1.34 | As6 | 1.37 |
| Mg1 | 0.85 | 0.167 0.900 0.546 | 1.24 | As1 | 1.38 |
| Mg2 | 0.84 | 0.125 0.643 0.444 | 1.30 | As2 | 1.37 |
| As2 | 0.84 | 0.833 0.571 0.435 | 1.35 | Mg6 | 1.35 |
| Mg7 | 0.83 | 0.146 0.500 0.500 | 1.24 | As2 | 1.37 |
| As6 | 0.83 | 0.042 0.229 0.611 | 1.30 | Ba8 | 2.58 |
| As3 | 0.83 | 0.542 0.457 0.472 | 1.30 | Mg6 | 1.52 |
| As4 | 0.82 | 0.583 0.957 0.435 | 1.34 | Mg4 | 1.35 |
| Mg4 | 0.82 | 0.604 0.771 0.472 | 1.24 | As5 | 1.47 |
| Mg6 | 0.81 | 0.542 0.643 0.472 | 1.27 | As5 | 1.38 |

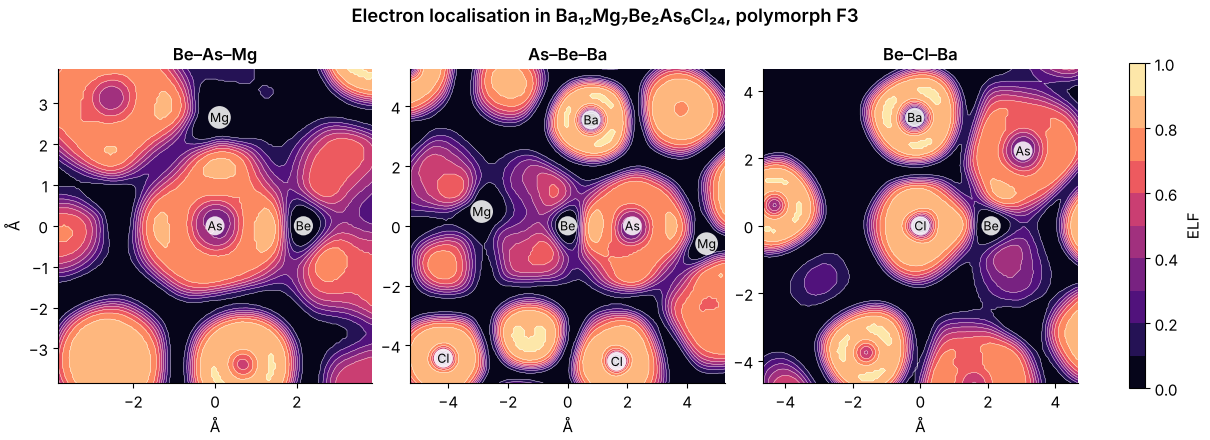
The electron localisation function of the valence electrons in planes through Be–As–Mg, As–Be–Ba and Be–Cl–Ba. Atoms within 0.35 Å of a plane are labelled, and values inside their cores mean nothing. Any specks or ragged edges where the density is low are numerical noise.

VASP averages an electron's electrostatic energy in the smooth density over a small sphere round each nucleus. Between atoms of one element, a lower energy tends to bind the core electrons more tightly. It isn't a core level, which also feels exchange and correlation, and the true shape of the atom's own shells inside its sphere. So calculated core levels can split by more or less. These are VASP's values in eV, with the atoms in order of atomic number.

```
 average (electrostatic) potential at core
       1 -37.1523       2 -36.6134       3 -41.1681       4 -41.2830       5 -41.2258
       6 -41.0589       7 -41.3928       8 -41.0029       9 -41.3147      10-150.7106
      11-151.1046      12-150.5577      13-150.5165      14-150.6125      15-150.5204
      16-150.4241      17-150.7859      18-150.4035      19-151.0857      20-150.5715
      21-150.5805      22-150.5390      23-150.3657      24-150.8051      25-150.6676
      26-151.0744      27-150.5011      28-150.4719      29-150.6521      30-150.6580
      31-150.5591      32-150.5812      33-150.5754      34 -36.4439      35 -36.6300
      36 -36.5602      37 -36.5034      38 -36.3468      39 -36.5133      40 -89.4324
      41 -89.6941      42 -90.0358      43 -89.5179      44 -89.6685      45 -89.4692
      46 -89.4709      47 -89.8674      48 -89.6708      49 -90.0925      50 -90.0524
      51 -89.6474
```

| Site | Energy at the core (eV) | Below the element's mean (eV) | Madelung potential of the Bader charges (V) | Of the nominal charges (V) |
| --- | --- | --- | --- | --- |
| Ba1 | -89.432 | -0.29 | -12.84 | -15.65 |
| Ba2 | -89.694 | -0.02 | -12.69 | -15.14 |
| Ba3 | -90.036 | +0.32 | -11.95 | -14.54 |
| Ba4 | -89.518 | -0.20 | -10.17 | -13.68 |
| Ba5 | -89.668 | -0.05 | -12.82 | -15.46 |
| Ba6 | -89.469 | -0.25 | -12.80 | -15.45 |
| Ba7 | -89.471 | -0.25 | -11.25 | -14.26 |
| Ba8 | -89.867 | +0.15 | -11.27 | -14.17 |
| Ba9 | -89.671 | -0.05 | -12.75 | -15.42 |
| Ba10 | -90.093 | +0.37 | -12.69 | -15.24 |
| Ba11 | -90.052 | +0.33 | -11.76 | -14.18 |
| Ba12 | -89.647 | -0.07 | -10.36 | -13.87 |
| Mg1 | -41.168 | -0.04 | -13.58 | -18.30 |
| Mg2 | -41.283 | +0.08 | -13.11 | -17.48 |
| Mg3 | -41.226 | +0.02 | -13.33 | -17.90 |
| Mg4 | -41.059 | -0.15 | -12.92 | -17.30 |
| Mg5 | -41.393 | +0.19 | -13.85 | -18.69 |
| Mg6 | -41.003 | -0.20 | -13.21 | -17.65 |
| Mg7 | -41.315 | +0.11 | -13.19 | -17.62 |
| Be1 | -37.152 | +0.27 | -16.18 | -21.55 |
| Be2 | -36.613 | -0.27 | -16.48 | -23.02 |
| As1 | -36.444 | -0.06 | +20.19 | +25.80 |
| As2 | -36.630 | +0.13 | +21.47 | +27.29 |
| As3 | -36.560 | +0.06 | +21.06 | +27.01 |
| As4 | -36.503 | 0.00 | +19.82 | +25.69 |
| As5 | -36.347 | -0.15 | +20.43 | +25.98 |
| As6 | -36.513 | +0.01 | +20.36 | +26.31 |
| Cl1 | -150.711 | +0.07 | +8.11 | +9.86 |
| Cl2 | -151.105 | +0.47 | +7.54 | +9.08 |
| Cl3 | -150.558 | -0.08 | +5.83 | +7.56 |
| Cl4 | -150.517 | -0.12 | +5.69 | +7.30 |
| Cl5 | -150.613 | -0.03 | +5.84 | +7.41 |
| Cl6 | -150.520 | -0.12 | +5.81 | +7.52 |
| Cl7 | -150.424 | -0.21 | +6.07 | +7.99 |
| Cl8 | -150.786 | +0.15 | +8.07 | +9.81 |
| Cl9 | -150.404 | -0.24 | +5.75 | +7.64 |
| Cl10 | -151.086 | +0.45 | +8.20 | +9.63 |
| Cl11 | -150.571 | -0.07 | +5.79 | +7.41 |
| Cl12 | -150.581 | -0.06 | +5.89 | +7.65 |
| Cl13 | -150.539 | -0.10 | +5.81 | +7.47 |
| Cl14 | -150.366 | -0.27 | +5.74 | +7.54 |
| Cl15 | -150.805 | +0.17 | +7.40 | +8.69 |
| Cl16 | -150.668 | +0.03 | +6.38 | +8.40 |
| Cl17 | -151.074 | +0.44 | +8.87 | +10.38 |
| Cl18 | -150.501 | -0.14 | +7.43 | +8.62 |
| Cl19 | -150.472 | -0.17 | +5.82 | +7.51 |
| Cl20 | -150.652 | +0.01 | +5.85 | +7.41 |
| Cl21 | -150.658 | +0.02 | +6.10 | +7.99 |
| Cl22 | -150.559 | -0.08 | +5.89 | +7.60 |
| Cl23 | -150.581 | -0.06 | +5.99 | +7.80 |
| Cl24 | -150.575 | -0.06 | +7.73 | +9.44 |

The Madelung potentials are Ewald sums over point charges at the other nuclei. A higher one binds electrons more tightly, but it leaves out the atom's own charge and the shapes of its neighbours, so it need not follow small shifts. Their energy, E = ½ Σ qV, is -8.17 eV per atom with the Bader charges and -13.38 with the nominal ones.

## Thermal expansion and heat capacity of polymorph F3

The phonons here are calculated in the learned interatomic potential that was used for the structure search.

A harmonic crystal doesn't expand. A real one does because its frequencies change with strain, so that straining it can lower the phonons' free energy at the cost of some elastic energy. Two routes are taken. The first expands to first order about the static structure, which gives every direction. The second finds the least of the free energy over several volumes, which also gives the bulk modulus against temperature, but it keeps the static shape of the cell at each volume. Neither includes the change of frequency that the phonons' own amplitudes bring.

Polymorph F3's values are those of ordering F3-1 (P1, 51 atoms) alone. It stands for 100% of the weight at 300 K, which is its own and that of any other orderings that weren't calculated and are assigned to it. It is periodic, so disorder among the sites isn't included.

### Polymorph F3

The ordering (P1, 51 atoms) was taken from DFT and relaxed again in the learned potential, since phonons need a structure at rest in the forces that are used. Its volume went from 28.436 to 28.228 Å³ per atom, a change of −0.7%, and the furthest that an atom moved within the cell was 0.166 Å. The conventional cell is then a = 7.116, b = 11.730 and c = 17.483 Å, with α = 82.5°, β = 84.3° and γ = 89.1°.

The force constants come from moving each of the 51 atoms of the primitive cell by ±0.02 Å along three axes, in a supercell of 1428 atoms whose shortest repeat is 36.4 Å. On a mesh of 10×6×4 wave vectors, which avoids Γ, the frequencies reach 17.33 THz and average 4.71 THz. The lowest is 0.21 THz, so none is imaginary.

The mesh's modes are spread as follows, per atom of the crystal. Each mode is divided among the elements by their shares of its kinetic energy.

| Frequency (THz) | All | Be | Mg | Cl | As | Ba |
| --- | --- | --- | --- | --- | --- | --- |
| 0.00 to 0.58 | 0.0075 | 0.0000 | 0.0004 | 0.0021 | 0.0009 | 0.0041 |
| 0.58 to 1.16 | 0.1047 | 0.0002 | 0.0038 | 0.0329 | 0.0103 | 0.0575 |
| 1.16 to 1.73 | 0.2178 | 0.0003 | 0.0070 | 0.0431 | 0.0188 | 0.1486 |
| 1.73 to 2.31 | 0.2578 | 0.0006 | 0.0116 | 0.0459 | 0.0324 | 0.1673 |
| 2.31 to 2.89 | 0.2242 | 0.0008 | 0.0139 | 0.0609 | 0.0411 | 0.1074 |
| 2.89 to 3.47 | 0.2915 | 0.0010 | 0.0133 | 0.1341 | 0.0407 | 0.1023 |
| 3.47 to 4.04 | 0.2958 | 0.0010 | 0.0152 | 0.2005 | 0.0387 | 0.0403 |
| 4.04 to 4.62 | 0.3137 | 0.0009 | 0.0179 | 0.2295 | 0.0380 | 0.0275 |
| 4.62 to 5.20 | 0.2812 | 0.0008 | 0.0167 | 0.2165 | 0.0291 | 0.0181 |
| 5.20 to 5.78 | 0.2757 | 0.0008 | 0.0168 | 0.2183 | 0.0234 | 0.0164 |
| 5.78 to 6.35 | 0.2114 | 0.0010 | 0.0209 | 0.1553 | 0.0215 | 0.0127 |
| 6.35 to 6.93 | 0.0706 | 0.0003 | 0.0318 | 0.0269 | 0.0095 | 0.0020 |
| 6.93 to 7.51 | 0.0363 | 0.0002 | 0.0216 | 0.0048 | 0.0093 | 0.0003 |
| 7.51 to 8.09 | 0.0475 | 0.0016 | 0.0338 | 0.0036 | 0.0084 | 0.0002 |
| 8.09 to 8.67 | 0.0446 | 0.0009 | 0.0319 | 0.0042 | 0.0075 | 0.0002 |
| 8.67 to 9.24 | 0.0456 | 0.0012 | 0.0324 | 0.0040 | 0.0077 | 0.0002 |
| 9.24 to 9.82 | 0.0779 | 0.0177 | 0.0446 | 0.0093 | 0.0060 | 0.0003 |
| 9.82 to 10.40 | 0.0757 | 0.0029 | 0.0557 | 0.0132 | 0.0037 | 0.0003 |
| 10.40 to 10.98 | 0.0198 | 0.0027 | 0.0132 | 0.0031 | 0.0008 | 0.0001 |
| 10.98 to 11.55 | 0.0222 | 0.0115 | 0.0078 | 0.0017 | 0.0012 | 0.0001 |
| 12.71 to 13.29 | 0.0196 | 0.0174 | 0.0009 | 0.0002 | 0.0011 | 0.0000 |
| 13.86 to 14.44 | 0.0196 | 0.0177 | 0.0001 | 0.0016 | 0.0002 | 0.0001 |
| 15.60 to 16.18 | 0.0196 | 0.0180 | 0.0002 | 0.0001 | 0.0013 | 0.0000 |
| 16.75 to 17.33 | 0.0196 | 0.0182 | 0.0002 | 0.0000 | 0.0013 | 0.0000 |

#### Heat capacity and entropy

With x = hν/kT, a mode adds k·x²eˣ/(eˣ − 1)² to the heat capacity, k[x/(eˣ − 1) − ln(1 − e⁻ˣ)] to the entropy, and hν/2 + kT ln(1 − e⁻ˣ) to the free energy. These are averaged over the mesh, and given per atom. The mean square frequency is 30.49 THz², which corresponds to a Debye temperature of (h/k)·√(5⟨ν²⟩/3) = 342 K.

| T (K) | Free energy (meV) | Energy (meV) | Entropy (k) | Cv (k) | Cv (J/(g K)) |
| --- | --- | --- | --- | --- | --- |
| 0 | 29.19 | 29.19 | 0.0000 | 0.0000 | 0.0000 |
| 30 | 29.00 | 29.64 | 0.2486 | 0.5156 | 0.0697 |
| 40 | 28.70 | 30.21 | 0.4368 | 0.8075 | 0.1092 |
| 50 | 28.24 | 31.03 | 0.6475 | 1.0875 | 0.1470 |
| 75 | 26.25 | 34.02 | 1.2019 | 1.6500 | 0.2231 |
| 100 | 23.08 | 38.00 | 1.7316 | 2.0240 | 0.2736 |
| 125 | 18.82 | 42.65 | 2.2117 | 2.2714 | 0.3071 |
| 150 | 13.59 | 47.73 | 2.6416 | 2.4399 | 0.3299 |
| 200 | 0.57 | 58.73 | 3.3747 | 2.6442 | 0.3575 |
| 250 | −15.31 | 70.39 | 3.9779 | 2.7566 | 0.3727 |
| 300 | −33.57 | 82.42 | 4.4870 | 2.8241 | 0.3818 |
| 350 | −53.87 | 94.69 | 4.9258 | 2.8675 | 0.3877 |
| 400 | −75.94 | 107.11 | 5.3107 | 2.8968 | 0.3916 |
| 450 | −99.58 | 119.64 | 5.6532 | 2.9174 | 0.3944 |
| 500 | −124.61 | 132.25 | 5.9614 | 2.9325 | 0.3965 |
| 600 | −178.36 | 157.61 | 6.4980 | 2.9526 | 0.3992 |
| 700 | −236.37 | 183.11 | 6.9541 | 2.9649 | 0.4009 |
| 800 | −298.04 | 208.70 | 7.3506 | 2.9730 | 0.4019 |
| 900 | −362.92 | 234.34 | 7.7011 | 2.9786 | 0.4027 |
| 1000 | −430.66 | 260.03 | 8.0151 | 2.9826 | 0.4032 |

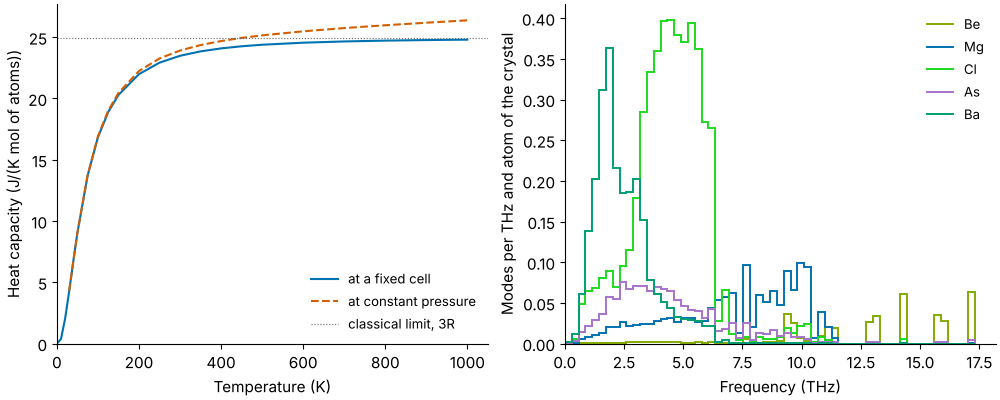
The lattice's heat capacity in F3 (left), and the density of the phonons from which it comes, divided among the elements by their shares of each mode's kinetic energy (right).

#### Stiffness

The cell was strained by ±0.6% in each of the six Voigt directions, with shears as engineering strains, and its atoms were relaxed each time. x, y and z are the Cartesian axes in which the conventional cell's unit vectors are a = (1.000, −0.003, −0.001), b = (0.018, 1.000, −0.003), c = (0.101, 0.131, 0.986). Stresses are in GPa, and positive in tension.

| Strain | xx | yy | zz | yz | xz | xy | Energy (meV/atom) | Largest shift (Å) |
| --- | --- | --- | --- | --- | --- | --- | --- | --- |
| +xx | 0.322 | 0.119 | 0.113 | −0.002 | 0.000 | 0.007 | 0.171 | 0.020 |
| −xx | −0.327 | −0.123 | −0.116 | 0.002 | 0.001 | −0.008 | 0.174 | 0.023 |
| +yy | 0.119 | 0.364 | 0.134 | 0.019 | −0.008 | 0.002 | 0.193 | 0.023 |
| −yy | −0.123 | −0.367 | −0.140 | −0.022 | 0.007 | −0.007 | 0.196 | 0.026 |
| +zz | 0.113 | 0.135 | 0.288 | 0.020 | 0.009 | −0.004 | 0.156 | 0.030 |
| −zz | −0.116 | −0.139 | −0.299 | −0.020 | −0.009 | 0.004 | 0.156 | 0.030 |
| +yz | −0.002 | 0.020 | 0.020 | 0.086 | 0.004 | −0.012 | 0.048 | 0.011 |
| −yz | 0.002 | −0.020 | −0.021 | −0.086 | −0.004 | 0.012 | 0.048 | 0.011 |
| +xz | 0.000 | −0.008 | 0.010 | 0.004 | 0.076 | −0.001 | 0.043 | 0.025 |
| −xz | 0.001 | 0.007 | −0.010 | −0.004 | −0.076 | 0.002 | 0.043 | 0.023 |
| +xy | 0.007 | 0.006 | −0.005 | −0.013 | −0.002 | 0.088 | 0.049 | 0.028 |
| −xy | −0.007 | −0.002 | 0.003 | 0.012 | 0.001 | −0.087 | 0.049 | 0.030 |

Each column of the stiffness is the difference between two such stresses over 0.012. So C₁₁ = (0.322 − (−0.327))/0.012 = 54.1 GPa. Making the matrix symmetric and giving it the relaxed structure's symmetry changes no entry by more than 0.1 GPa.

| C (GPa) | xx | yy | zz | yz | xz | xy |
| --- | --- | --- | --- | --- | --- | --- |
| xx | 54.1 | 20.2 | 19.0 | −0.3 | −0.1 | 1.2 |
| yy | 20.2 | 60.9 | 22.8 | 3.4 | −1.3 | 0.7 |
| zz | 19.0 | 22.8 | 48.9 | 3.4 | 1.6 | −0.7 |
| yz | −0.3 | 3.4 | 3.4 | 14.4 | 0.7 | −2.1 |
| xz | −0.1 | −1.3 | 1.6 | 0.7 | 12.7 | −0.3 |
| xy | 1.2 | 0.7 | −0.7 | −2.1 | −0.3 | 14.6 |

Its least eigenvalue is 11.9 GPa, so it resists every strain. Its inverse is the compliance S, and one over the sum of S's upper left nine entries is the static bulk modulus under even pressure, 31.3 GPa.

#### Grüneisen parameters

The force constants were calculated again in each of the twelve strained cells. A mode with eigenvector e and angular frequency ω then has γᵢ = −⟨e|∂D/∂εᵢ|e⟩/(2ω²) = −∂ln ω/∂εᵢ, where D is the dynamical matrix, and its volume parameter is the mean of γ along x, y and z. The optical modes at Γ are these. Modes within 0.005 THz share their mean. No separate long-range electric term is added to the phonons, so the splitting of longitudinal from transverse optical modes is missing at Γ and rough near it.

| Mode | THz | Mostly | γ xx | γ yy | γ zz | γ volume |
| --- | --- | --- | --- | --- | --- | --- |
| 4 | 0.81 | Cl 39% | 4.28 | −13.78 | 8.39 | −0.37 |
| 5 | 0.96 | Ba 52% | 0.78 | −0.06 | 1.67 | 0.80 |
| 6 | 1.03 | Ba 58% | 2.04 | −1.30 | 1.86 | 0.87 |
| 7 | 1.06 | Ba 63% | −0.62 | −1.65 | 1.43 | −0.28 |
| 8 | 1.14 | Ba 59% | 0.58 | −1.45 | 2.17 | 0.43 |
| 9 | 1.29 | Ba 59% | 1.12 | 1.19 | 1.25 | 1.18 |
| 10 | 1.40 | Ba 72% | 1.67 | 1.27 | 1.58 | 1.51 |
| 11 | 1.43 | Ba 68% | 1.66 | −0.07 | 2.36 | 1.32 |
| 12 | 1.56 | Ba 74% | −0.28 | 0.60 | 0.67 | 0.33 |
| 13 | 1.59 | Ba 71% | 0.62 | 1.21 | 0.73 | 0.85 |
| 14 | 1.65 | Ba 66% | 0.42 | 0.36 | 1.23 | 0.67 |
| 15 | 1.68 | Ba 52% | 0.65 | 1.42 | 0.57 | 0.88 |
| 16 | 1.71 | Ba 65% | 0.65 | 0.55 | 0.52 | 0.57 |
| 17 | 1.75 | Ba 75% | 1.18 | 1.25 | 1.50 | 1.31 |
| 18 | 1.78 | Ba 64% | 1.12 | 1.45 | 0.77 | 1.12 |
| 19 | 1.82 | Ba 64% | 0.66 | 1.09 | 1.18 | 0.98 |
| 20 | 1.85 | Ba 74% | 1.58 | 2.70 | 1.69 | 1.99 |
| 21 | 1.87 | Ba 73% | 1.34 | 1.61 | 1.48 | 1.47 |
| 22 | 1.91 | Ba 57% | 0.42 | 1.36 | 1.28 | 1.02 |
| 23 | 1.93 | Ba 78% | 0.76 | 1.01 | 1.04 | 0.93 |
| 24 | 1.97 | Ba 73% | 0.64 | 0.93 | 1.34 | 0.97 |
| 25 | 2.02 | Ba 70% | 1.28 | 1.20 | 1.28 | 1.25 |
| 26 | 2.06 | Ba 69% | 0.71 | 1.21 | 1.21 | 1.04 |
| 27 | 2.08 | Ba 71% | −0.27 | 0.96 | 0.50 | 0.40 |
| 28 | 2.15 | Ba 62% | 0.55 | 0.83 | 1.43 | 0.94 |
| 29 | 2.19 | Ba 60% | 0.14 | 0.61 | 0.59 | 0.45 |
| 30 | 2.25 | Ba 62% | 0.27 | 1.01 | 0.77 | 0.68 |
| 31 | 2.32 | Ba 61% | 0.08 | 1.07 | 0.51 | 0.55 |
| 32 | 2.35 | Ba 61% | 0.91 | 1.08 | 1.43 | 1.14 |
| 33 | 2.39 | Ba 58% | 0.78 | 0.86 | 0.95 | 0.86 |
| 34 | 2.46 | Ba 42% | 0.16 | 0.20 | 0.80 | 0.38 |
| 35 | 2.50 | As 37% | 1.00 | −0.07 | 1.40 | 0.78 |
| 36 | 2.53 | Ba 57% | 0.79 | 1.00 | 1.98 | 1.26 |
| 37 | 2.60 | Cl 50% | −0.10 | 2.00 | 0.63 | 0.84 |
| 38 | 2.69 | Ba 56% | 0.75 | 1.50 | 1.07 | 1.10 |
| 39 | 2.72 | Cl 39% | 0.86 | 1.89 | 1.90 | 1.55 |
| 40 | 2.77 | Ba 57% | 1.19 | 1.40 | 1.24 | 1.28 |
| 41 | 2.86 | Cl 45% | 2.01 | 2.32 | 2.00 | 2.11 |
| 42 | 2.90 | Ba 39% | 1.31 | 1.65 | 1.71 | 1.56 |
| 43 | 2.93 | Ba 44% | 1.16 | 1.32 | 1.51 | 1.33 |
| 44 | 2.96 | Ba 61% | 1.74 | 1.97 | 1.52 | 1.74 |
| 45 | 2.98 | As 34% | 0.77 | 1.61 | 0.70 | 1.03 |
| 46 | 3.02 | Cl 49% | 1.89 | 2.28 | 1.87 | 2.01 |
| 47 | 3.07 | Cl 53% | 1.51 | 1.01 | 1.68 | 1.40 |
| 48 | 3.14 | Cl 56% | 0.72 | 1.04 | 1.54 | 1.10 |
| 49 | 3.18 | Cl 60% | 1.37 | 1.72 | 1.98 | 1.69 |
| 50 | 3.21 | Cl 61% | 1.03 | 2.43 | 1.35 | 1.60 |
| 51 | 3.24 | Cl 47% | 1.29 | 2.03 | 1.82 | 1.71 |
| 52 | 3.26 | Cl 52% | 1.43 | 2.42 | 1.86 | 1.90 |
| 53 | 3.27 | Cl 62% | 1.38 | 1.90 | 1.87 | 1.72 |
| 54 | 3.30 | Cl 55% | 0.90 | 1.19 | 1.62 | 1.24 |
| 55 | 3.34 | Cl 67% | 1.25 | 1.67 | 1.51 | 1.48 |
| 56 | 3.36 | Cl 44% | 1.13 | 1.49 | 1.55 | 1.39 |
| 57 | 3.38 | Cl 49% | 0.98 | 1.70 | 1.31 | 1.33 |
| 58 | 3.42 | Cl 54% | 1.17 | 1.63 | 1.41 | 1.40 |
| 59 | 3.46 | Cl 72% | 1.58 | 1.85 | 1.86 | 1.76 |
| 60 | 3.50 | Cl 55% | 1.49 | 1.35 | 1.72 | 1.52 |
| 61 | 3.52 | Cl 75% | 1.66 | 2.43 | 2.14 | 2.08 |
| 62 | 3.54 | Cl 69% | 1.06 | 2.39 | 1.55 | 1.66 |
| 63 | 3.57 | Cl 68% | 1.29 | 2.84 | 2.32 | 2.15 |
| 64 | 3.62 | Cl 64% | 1.10 | 1.81 | 1.20 | 1.37 |
| 65 | 3.70 | Cl 63% | 1.23 | 1.05 | 1.01 | 1.10 |
| 66 | 3.74 | Cl 77% | 1.72 | 2.44 | 2.21 | 2.12 |
| 67 | 3.75 | Cl 82% | 1.64 | 2.16 | 2.18 | 1.99 |
| 68 | 3.80 | Cl 72% | 1.10 | 1.73 | 1.35 | 1.39 |
| 69 | 3.86 | Cl 67% | 1.63 | 1.39 | 2.11 | 1.71 |
| 70 | 3.89 | Cl 66% | 1.33 | 1.11 | 1.78 | 1.41 |
| 71 | 3.93 | Cl 67% | 0.90 | 1.18 | 1.67 | 1.25 |
| 72 | 3.99 | Cl 72% | 1.28 | 1.44 | 1.60 | 1.44 |
| 73 | 4.00 | Cl 71% | 1.09 | 1.59 | 1.79 | 1.49 |
| 74 | 4.06 | Cl 77% | 1.36 | 2.14 | 1.60 | 1.70 |
| 75 | 4.09 | Cl 82% | 1.42 | 2.12 | 1.67 | 1.74 |
| 76 | 4.13 | Cl 79% | 1.55 | 1.82 | 1.95 | 1.77 |
| 77 | 4.18 | Cl 47% | 1.08 | 1.21 | 1.50 | 1.26 |
| 78 | 4.19 | Cl 70% | 1.39 | 1.40 | 1.70 | 1.50 |
| 79 | 4.21 | Cl 82% | 1.60 | 1.75 | 1.88 | 1.74 |
| 80 | 4.25 | Cl 77% | 1.11 | 1.34 | 2.08 | 1.51 |
| 81 | 4.30 | Cl 72% | 0.99 | 1.27 | 1.59 | 1.29 |
| 82 | 4.33 | Cl 64% | 1.05 | 1.70 | 1.33 | 1.36 |
| 83 | 4.37 | Cl 65% | 1.26 | 1.29 | 1.64 | 1.40 |
| 84 | 4.39 | Cl 67% | 1.30 | 1.37 | 1.68 | 1.45 |
| 85 | 4.46 | Cl 53% | 1.10 | 1.48 | 1.51 | 1.37 |
| 86 | 4.49 | Cl 77% | 1.19 | 1.70 | 1.25 | 1.38 |
| 87 | 4.51 | Cl 73% | 1.09 | 1.69 | 1.44 | 1.41 |
| 88 | 4.57 | Cl 76% | 1.06 | 1.45 | 1.59 | 1.37 |
| 89 | 4.59 | Cl 57% | 1.30 | 1.16 | 1.67 | 1.38 |
| 90 | 4.61 | Cl 80% | 1.31 | 1.73 | 1.47 | 1.50 |
| 91 | 4.71 | Cl 60% | 1.13 | 0.79 | 1.10 | 1.01 |
| 92 | 4.79 | Cl 72% | 1.11 | 1.52 | 1.17 | 1.27 |
| 93 | 4.83 | Cl 87% | 1.34 | 1.93 | 2.02 | 1.76 |
| 94 | 4.86 | Cl 81% | 1.36 | 1.70 | 1.42 | 1.49 |
| 95 | 4.90 | Cl 53% | 1.00 | 1.01 | 1.00 | 1.00 |
| 96 | 4.92 | Cl 77% | 1.05 | 1.59 | 1.41 | 1.35 |
| 97 | 4.99 | Cl 77% | 0.95 | 1.40 | 0.79 | 1.05 |
| 98 | 5.06 | Cl 66% | 1.03 | 1.40 | 1.02 | 1.15 |
| 99 | 5.11 | Cl 58% | 0.92 | 0.96 | 1.15 | 1.01 |
| 100 | 5.15 | Cl 83% | 1.24 | 1.47 | 1.25 | 1.32 |
| 101 | 5.18 | Cl 50% | 1.18 | 0.89 | 1.05 | 1.04 |
| 102 | 5.21 | Cl 86% | 1.12 | 2.08 | 1.05 | 1.42 |
| 103 | 5.24 | Cl 84% | 1.59 | 1.52 | 1.14 | 1.42 |
| 104 | 5.30 | Cl 76% | 1.15 | 1.56 | 0.77 | 1.16 |
| 105 | 5.33 | Cl 87% | 1.41 | 1.59 | 1.70 | 1.57 |
| 106 | 5.40 | Cl 79% | 1.31 | 1.33 | 1.35 | 1.33 |
| 107 | 5.45 | Cl 85% | 2.16 | 1.45 | 1.13 | 1.58 |
| 108 | 5.49 | Cl 57% | 1.26 | 1.17 | 0.85 | 1.09 |
| 109 | 5.52 | Cl 76% | 1.42 | 1.10 | 1.30 | 1.27 |
| 110 | 5.57 | Cl 72% | 1.70 | 1.38 | 1.03 | 1.37 |
| 111 | 5.59 | Cl 91% | 2.34 | 1.18 | 1.11 | 1.54 |
| 112 | 5.61 | Cl 88% | 1.75 | 1.30 | 1.21 | 1.42 |
| 113 | 5.67 | Cl 85% | 1.73 | 1.06 | 1.29 | 1.36 |
| 114 | 5.72 | Cl 88% | 1.64 | 1.33 | 1.32 | 1.43 |
| 115 | 5.77 | Cl 87% | 1.69 | 1.21 | 1.25 | 1.38 |
| 116 | 5.80 | Cl 80% | 1.40 | 1.24 | 1.18 | 1.27 |
| 117 | 5.85 | Cl 82% | 1.40 | 1.46 | 1.28 | 1.38 |
| 118 | 5.97 | Cl 85% | 1.35 | 1.32 | 1.27 | 1.32 |
| 119 | 5.99 | Cl 42% | 1.55 | 0.63 | 0.97 | 1.05 |
| 120 | 6.02 | Cl 71% | 1.54 | 1.13 | 1.10 | 1.26 |
| 121 | 6.08 | Cl 85% | 1.43 | 1.14 | 1.30 | 1.29 |
| 122 | 6.13 | Cl 88% | 1.61 | 1.03 | 1.25 | 1.30 |
| 123 | 6.14 | Cl 86% | 1.23 | 1.41 | 1.32 | 1.32 |
| 124 | 6.23 | Cl 60% | 1.34 | 0.76 | 0.96 | 1.02 |
| 125 | 6.33 | Cl 71% | 1.13 | 0.99 | 1.17 | 1.10 |
| 126 | 6.33 | Cl 74% | 1.13 | 0.99 | 1.17 | 1.10 |
| 127 | 6.36 | Cl 70% | 1.03 | 0.79 | 1.25 | 1.02 |
| 128 | 6.53 | Mg 81% | 0.85 | 0.95 | 0.15 | 0.65 |
| 129 | 6.83 | Mg 64% | 0.71 | 0.56 | 0.68 | 0.65 |
| 130 | 6.85 | Cl 72% | 1.13 | 1.41 | 0.98 | 1.17 |
| 131 | 6.97 | Mg 53% | 1.58 | 0.84 | 0.54 | 0.99 |
| 132 | 7.29 | Mg 48% | 1.84 | 0.54 | 0.69 | 1.02 |
| 133 | 7.57 | Mg 69% | 1.23 | 1.08 | 0.32 | 0.88 |
| 134 | 7.68 | Mg 70% | 2.22 | 1.23 | 0.51 | 1.32 |
| 135 | 7.95 | Mg 73% | 0.49 | 1.04 | 0.87 | 0.80 |
| 136 | 8.17 | Mg 74% | 1.51 | 0.23 | 0.33 | 0.69 |
| 137 | 8.43 | Mg 69% | 1.96 | 0.68 | 0.57 | 1.07 |
| 138 | 8.74 | Mg 73% | 1.36 | 0.87 | 0.45 | 0.89 |
| 139 | 9.05 | Mg 73% | 1.03 | 0.46 | 0.93 | 0.81 |
| 140 | 9.25 | Mg 69% | 1.06 | 1.46 | 0.60 | 1.04 |
| 141 | 9.33 | Mg 72% | 0.88 | 0.63 | 1.31 | 0.94 |
| 142 | 9.52 | Be 80% | 0.32 | 0.07 | 0.39 | 0.26 |
| 143 | 9.59 | Mg 69% | 0.49 | 0.53 | 1.39 | 0.80 |
| 144 | 9.87 | Mg 74% | 0.75 | 0.59 | 1.34 | 0.89 |
| 145 | 9.96 | Mg 77% | 0.85 | 1.25 | 0.94 | 1.01 |
| 146 | 10.23 | Mg 70% | 0.94 | 0.77 | 1.31 | 1.00 |
| 147 | 10.41 | Mg 72% | 0.59 | 0.75 | 1.16 | 0.83 |
| 148 | 10.98 | Be 61% | 3.15 | 0.18 | 0.45 | 1.26 |
| 149 | 11.11 | Mg 70% | 0.90 | 0.47 | 0.83 | 0.74 |
| 150 | 12.84 | Be 89% | −0.31 | 2.91 | −0.21 | 0.80 |
| 151 | 14.30 | Be 90% | −0.55 | −0.06 | 2.20 | 0.53 |
| 152 | 15.72 | Be 93% | 1.48 | 1.17 | 0.22 | 0.96 |
| 153 | 17.21 | Be 92% | 0.75 | 1.18 | 0.64 | 0.85 |

Over the whole mesh, with the branches numbered by frequency at each wave vector:

| Branch | Range (THz) | Mean γ | Its standard deviation | Heat capacity at 300 K (k) | Mostly |
| --- | --- | --- | --- | --- | --- |
| 1 | 0.21 to 0.74 | −4.68 | 3.76 | 0.999 | Cl 44% |
| 2 | 0.24 to 0.96 | −0.54 | 0.92 | 0.999 | Ba 58% |
| 3 | 0.42 to 1.06 | −0.85 | 1.19 | 0.998 | Ba 56% |
| 4 | 0.66 to 1.10 | −0.42 | 0.92 | 0.998 | Ba 58% |
| 5 | 0.82 to 1.17 | 0.21 | 0.66 | 0.998 | Ba 59% |
| 6 | 0.90 to 1.29 | 0.27 | 0.57 | 0.997 | Ba 61% |
| 7 | 1.08 to 1.34 | 0.53 | 0.35 | 0.997 | Ba 64% |
| 8 | 1.16 to 1.41 | 0.57 | 0.33 | 0.997 | Ba 64% |
| 9 | 1.24 to 1.43 | 0.79 | 0.38 | 0.996 | Ba 66% |
| 10 | 1.32 to 1.46 | 0.94 | 0.36 | 0.996 | Ba 67% |
| 11 | 1.35 to 1.52 | 1.03 | 0.32 | 0.996 | Ba 69% |
| 12 | 1.41 to 1.58 | 0.82 | 0.33 | 0.995 | Ba 69% |
| 13 | 1.48 to 1.60 | 0.81 | 0.29 | 0.995 | Ba 69% |
| 14 | 1.54 to 1.66 | 0.92 | 0.26 | 0.995 | Ba 70% |
| 15 | 1.59 to 1.70 | 0.90 | 0.26 | 0.994 | Ba 70% |
| 16 | 1.62 to 1.75 | 0.87 | 0.23 | 0.994 | Ba 72% |
| 17 | 1.65 to 1.78 | 0.95 | 0.22 | 0.994 | Ba 70% |
| 18 | 1.68 to 1.83 | 0.95 | 0.17 | 0.993 | Ba 70% |
| 19 | 1.71 to 1.86 | 0.96 | 0.23 | 0.993 | Ba 70% |
| 20 | 1.75 to 1.89 | 1.00 | 0.23 | 0.993 | Ba 70% |
| 21 | 1.80 to 1.93 | 0.99 | 0.24 | 0.993 | Ba 69% |
| 22 | 1.85 to 1.95 | 0.98 | 0.18 | 0.992 | Ba 70% |
| 23 | 1.89 to 1.99 | 1.00 | 0.20 | 0.992 | Ba 68% |
| 24 | 1.93 to 2.01 | 1.03 | 0.21 | 0.992 | Ba 65% |
| 25 | 1.98 to 2.06 | 1.02 | 0.19 | 0.991 | Ba 64% |
| 26 | 2.02 to 2.16 | 1.00 | 0.23 | 0.991 | Ba 62% |
| 27 | 2.06 to 2.21 | 0.95 | 0.27 | 0.990 | Ba 61% |
| 28 | 2.12 to 2.24 | 0.87 | 0.32 | 0.990 | Ba 60% |
| 29 | 2.18 to 2.29 | 0.91 | 0.26 | 0.989 | Ba 56% |
| 30 | 2.22 to 2.37 | 0.97 | 0.28 | 0.989 | Ba 56% |
| 31 | 2.29 to 2.41 | 0.86 | 0.37 | 0.988 | Ba 49% |
| 32 | 2.31 to 2.47 | 1.03 | 0.25 | 0.988 | Ba 49% |
| 33 | 2.37 to 2.55 | 1.05 | 0.25 | 0.987 | Ba 48% |
| 34 | 2.42 to 2.58 | 1.03 | 0.25 | 0.987 | Ba 48% |
| 35 | 2.47 to 2.63 | 1.01 | 0.20 | 0.986 | Ba 48% |
| 36 | 2.53 to 2.68 | 1.00 | 0.19 | 0.986 | Ba 49% |
| 37 | 2.59 to 2.73 | 0.99 | 0.23 | 0.985 | Ba 46% |
| 38 | 2.62 to 2.77 | 1.09 | 0.26 | 0.985 | Ba 49% |
| 39 | 2.67 to 2.81 | 1.22 | 0.23 | 0.984 | Ba 48% |
| 40 | 2.70 to 2.87 | 1.27 | 0.21 | 0.983 | Ba 48% |
| 41 | 2.76 to 2.91 | 1.29 | 0.25 | 0.983 | Ba 47% |
| 42 | 2.80 to 2.95 | 1.26 | 0.25 | 0.982 | Ba 46% |
| 43 | 2.87 to 3.00 | 1.21 | 0.24 | 0.982 | Ba 44% |
| 44 | 2.92 to 3.01 | 1.28 | 0.25 | 0.981 | Ba 45% |
| 45 | 2.97 to 3.06 | 1.42 | 0.22 | 0.981 | Ba 45% |
| 46 | 3.00 to 3.12 | 1.37 | 0.20 | 0.980 | Ba 43% |
| 47 | 3.04 to 3.16 | 1.35 | 0.23 | 0.980 | Cl 41% |
| 48 | 3.09 to 3.19 | 1.37 | 0.24 | 0.979 | Ba 41% |
| 49 | 3.10 to 3.22 | 1.41 | 0.23 | 0.979 | Cl 43% |
| 50 | 3.16 to 3.27 | 1.44 | 0.23 | 0.978 | Cl 45% |
| 51 | 3.18 to 3.31 | 1.34 | 0.25 | 0.978 | Cl 50% |
| 52 | 3.21 to 3.38 | 1.37 | 0.27 | 0.977 | Cl 56% |
| 53 | 3.24 to 3.41 | 1.38 | 0.25 | 0.977 | Cl 55% |
| 54 | 3.28 to 3.44 | 1.40 | 0.28 | 0.976 | Cl 57% |
| 55 | 3.30 to 3.50 | 1.53 | 0.18 | 0.976 | Cl 60% |
| 56 | 3.36 to 3.53 | 1.50 | 0.20 | 0.975 | Cl 61% |
| 57 | 3.39 to 3.56 | 1.58 | 0.21 | 0.975 | Cl 63% |
| 58 | 3.41 to 3.60 | 1.57 | 0.25 | 0.974 | Cl 63% |
| 59 | 3.45 to 3.66 | 1.62 | 0.22 | 0.973 | Cl 65% |
| 60 | 3.49 to 3.71 | 1.57 | 0.18 | 0.973 | Cl 66% |
| 61 | 3.52 to 3.73 | 1.61 | 0.16 | 0.972 | Cl 67% |
| 62 | 3.55 to 3.77 | 1.64 | 0.21 | 0.972 | Cl 68% |
| 63 | 3.59 to 3.80 | 1.60 | 0.17 | 0.971 | Cl 69% |
| 64 | 3.64 to 3.84 | 1.52 | 0.19 | 0.971 | Cl 65% |
| 65 | 3.69 to 3.88 | 1.62 | 0.16 | 0.970 | Cl 68% |
| 66 | 3.71 to 3.95 | 1.61 | 0.16 | 0.969 | Cl 70% |
| 67 | 3.73 to 3.98 | 1.62 | 0.20 | 0.969 | Cl 70% |
| 68 | 3.79 to 4.02 | 1.54 | 0.16 | 0.968 | Cl 70% |
| 69 | 3.82 to 4.06 | 1.56 | 0.14 | 0.968 | Cl 72% |
| 70 | 3.89 to 4.10 | 1.51 | 0.16 | 0.967 | Cl 70% |
| 71 | 3.92 to 4.13 | 1.52 | 0.16 | 0.966 | Cl 68% |
| 72 | 3.97 to 4.16 | 1.58 | 0.12 | 0.966 | Cl 72% |
| 73 | 3.99 to 4.20 | 1.56 | 0.13 | 0.965 | Cl 72% |
| 74 | 4.03 to 4.26 | 1.53 | 0.11 | 0.964 | Cl 72% |
| 75 | 4.10 to 4.28 | 1.59 | 0.14 | 0.964 | Cl 74% |
| 76 | 4.13 to 4.29 | 1.53 | 0.12 | 0.963 | Cl 72% |
| 77 | 4.18 to 4.34 | 1.53 | 0.12 | 0.963 | Cl 72% |
| 78 | 4.20 to 4.37 | 1.54 | 0.12 | 0.962 | Cl 73% |
| 79 | 4.21 to 4.42 | 1.51 | 0.13 | 0.961 | Cl 74% |
| 80 | 4.26 to 4.45 | 1.48 | 0.13 | 0.961 | Cl 76% |
| 81 | 4.30 to 4.47 | 1.41 | 0.12 | 0.960 | Cl 75% |
| 82 | 4.32 to 4.51 | 1.36 | 0.12 | 0.960 | Cl 73% |
| 83 | 4.36 to 4.53 | 1.39 | 0.12 | 0.959 | Cl 73% |
| 84 | 4.40 to 4.56 | 1.38 | 0.11 | 0.958 | Cl 74% |
| 85 | 4.43 to 4.59 | 1.42 | 0.09 | 0.958 | Cl 72% |
| 86 | 4.47 to 4.61 | 1.43 | 0.10 | 0.957 | Cl 73% |
| 87 | 4.51 to 4.64 | 1.39 | 0.13 | 0.956 | Cl 71% |
| 88 | 4.55 to 4.66 | 1.42 | 0.10 | 0.956 | Cl 73% |
| 89 | 4.60 to 4.71 | 1.39 | 0.12 | 0.955 | Cl 74% |
| 90 | 4.62 to 4.75 | 1.42 | 0.14 | 0.954 | Cl 76% |
| 91 | 4.70 to 4.80 | 1.36 | 0.12 | 0.953 | Cl 74% |
| 92 | 4.75 to 4.84 | 1.36 | 0.12 | 0.952 | Cl 75% |
| 93 | 4.81 to 4.89 | 1.43 | 0.11 | 0.952 | Cl 80% |
| 94 | 4.82 to 4.91 | 1.46 | 0.10 | 0.951 | Cl 82% |
| 95 | 4.86 to 4.96 | 1.41 | 0.11 | 0.950 | Cl 79% |
| 96 | 4.89 to 5.01 | 1.30 | 0.15 | 0.949 | Cl 78% |
| 97 | 4.93 to 5.06 | 1.26 | 0.15 | 0.948 | Cl 76% |
| 98 | 5.00 to 5.11 | 1.23 | 0.15 | 0.948 | Cl 75% |
| 99 | 5.03 to 5.15 | 1.26 | 0.12 | 0.947 | Cl 77% |
| 100 | 5.05 to 5.18 | 1.30 | 0.11 | 0.946 | Cl 79% |
| 101 | 5.08 to 5.22 | 1.28 | 0.10 | 0.945 | Cl 78% |
| 102 | 5.12 to 5.25 | 1.28 | 0.10 | 0.944 | Cl 77% |
| 103 | 5.15 to 5.33 | 1.31 | 0.10 | 0.944 | Cl 79% |
| 104 | 5.19 to 5.35 | 1.38 | 0.12 | 0.943 | Cl 82% |
| 105 | 5.23 to 5.40 | 1.38 | 0.14 | 0.942 | Cl 82% |
| 106 | 5.24 to 5.44 | 1.31 | 0.10 | 0.941 | Cl 76% |
| 107 | 5.30 to 5.48 | 1.35 | 0.10 | 0.940 | Cl 79% |
| 108 | 5.33 to 5.52 | 1.32 | 0.11 | 0.939 | Cl 77% |
| 109 | 5.38 to 5.56 | 1.35 | 0.13 | 0.939 | Cl 80% |
| 110 | 5.41 to 5.58 | 1.36 | 0.10 | 0.938 | Cl 80% |
| 111 | 5.45 to 5.62 | 1.36 | 0.09 | 0.937 | Cl 81% |
| 112 | 5.51 to 5.65 | 1.34 | 0.09 | 0.936 | Cl 79% |
| 113 | 5.57 to 5.70 | 1.36 | 0.11 | 0.935 | Cl 80% |
| 114 | 5.59 to 5.77 | 1.32 | 0.09 | 0.934 | Cl 81% |
| 115 | 5.61 to 5.79 | 1.31 | 0.09 | 0.933 | Cl 80% |
| 116 | 5.68 to 5.83 | 1.29 | 0.10 | 0.932 | Cl 75% |
| 117 | 5.73 to 5.90 | 1.27 | 0.08 | 0.931 | Cl 74% |
| 118 | 5.77 to 5.98 | 1.37 | 0.16 | 0.930 | Cl 76% |
| 119 | 5.82 to 6.02 | 1.35 | 0.13 | 0.929 | Cl 76% |
| 120 | 5.85 to 6.06 | 1.23 | 0.08 | 0.928 | Cl 74% |
| 121 | 5.91 to 6.11 | 1.20 | 0.06 | 0.926 | Cl 79% |
| 122 | 6.04 to 6.16 | 1.21 | 0.06 | 0.925 | Cl 78% |
| 123 | 6.08 to 6.19 | 1.23 | 0.06 | 0.924 | Cl 78% |
| 124 | 6.12 to 6.26 | 1.11 | 0.07 | 0.922 | Cl 69% |
| 125 | 6.18 to 6.32 | 1.10 | 0.06 | 0.921 | Cl 73% |
| 126 | 6.21 to 6.36 | 1.04 | 0.09 | 0.920 | Cl 67% |
| 127 | 6.31 to 6.44 | 0.96 | 0.06 | 0.918 | Cl 54% |
| 128 | 6.45 to 6.54 | 0.70 | 0.04 | 0.915 | Mg 70% |
| 129 | 6.69 to 6.85 | 1.03 | 0.17 | 0.908 | Cl 53% |
| 130 | 6.73 to 6.95 | 0.92 | 0.19 | 0.906 | Cl 42% |
| 131 | 6.88 to 7.11 | 0.80 | 0.11 | 0.902 | Mg 62% |
| 132 | 7.10 to 7.31 | 0.95 | 0.03 | 0.896 | Mg 59% |
| 133 | 7.52 to 7.61 | 0.89 | 0.05 | 0.886 | Mg 70% |
| 134 | 7.61 to 7.78 | 1.29 | 0.05 | 0.883 | Mg 72% |
| 135 | 7.96 to 8.21 | 0.83 | 0.03 | 0.871 | Mg 71% |
| 136 | 8.19 to 8.42 | 0.76 | 0.08 | 0.864 | Mg 71% |
| 137 | 8.44 to 8.76 | 0.97 | 0.07 | 0.857 | Mg 72% |
| 138 | 8.74 to 8.95 | 0.81 | 0.06 | 0.848 | Mg 73% |
| 139 | 8.95 to 9.12 | 0.88 | 0.05 | 0.843 | Mg 69% |
| 140 | 9.24 to 9.30 | 0.92 | 0.06 | 0.835 | Mg 68% |
| 141 | 9.31 to 9.48 | 0.73 | 0.16 | 0.831 | Mg 55% |
| 142 | 9.51 to 9.64 | 0.48 | 0.16 | 0.826 | Be 54% |
| 143 | 9.58 to 9.75 | 0.86 | 0.08 | 0.822 | Mg 72% |
| 144 | 9.83 to 9.92 | 0.86 | 0.05 | 0.816 | Mg 74% |
| 145 | 9.96 to 10.11 | 1.05 | 0.13 | 0.810 | Mg 72% |
| 146 | 10.14 to 10.30 | 0.97 | 0.10 | 0.805 | Mg 73% |
| 147 | 10.31 to 10.48 | 0.76 | 0.04 | 0.799 | Mg 75% |
| 148 | 10.83 to 11.02 | 0.81 | 0.21 | 0.780 | Mg 64% |
| 149 | 11.02 to 11.42 | 1.14 | 0.17 | 0.770 | Be 54% |
| 150 | 12.85 to 13.07 | 0.78 | 0.01 | 0.706 | Be 89% |
| 151 | 14.20 to 14.32 | 0.54 | 0.01 | 0.660 | Be 90% |
| 152 | 15.71 to 15.96 | 0.91 | 0.03 | 0.601 | Be 92% |
| 153 | 17.21 to 17.33 | 0.84 | 0.01 | 0.550 | Be 93% |

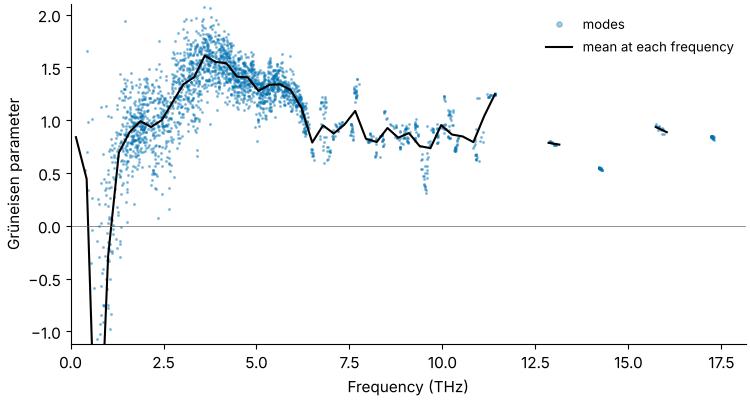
The volume Grüneisen parameters of 2,500 modes of F3 picked at random from the mesh, of which 21 lie outside the plot. A positive one softens as the crystal swells. Modes with a negative one hold 2.6% of the heat capacity at 300 K.

#### Expansion to first order

Warming at a fixed cell builds up a thermal pressure, positive in compression, whose slope with temperature is Σ c·γᵢ/V over the modes, where c is a mode's heat capacity. Letting the cell yield turns that into α = S·Σ c·γ/V. At 300 K, Cv = 2.8241 k per atom and V = 28.228 Å³ per atom, so Cv/V = 1.3813 MPa/K.

| Direction | γ, weighted by heat capacity | Thermal pressure's slope (MPa/K) | α (10⁻⁶/K) |
| --- | --- | --- | --- |
| xx | 1.086 | 1.499 | 15.64 |
| yy | 0.973 | 1.344 | 6.01 |
| zz | 1.282 | 1.771 | 27.12 |
| yz | 0.136 | 0.188 | 8.00 |
| xz | −0.016 | −0.022 | −4.63 |
| xy | 0.146 | 0.202 | 14.54 |

The first three add up to a volume coefficient of 48.8×10⁻⁶/K, and the shears are engineering strains. The tensor's principal values are 1.3, 19.5, 27.9×10⁻⁶/K. Zero-point motion alone swells the static cell by 0.59% in volume. The heat capacity at constant pressure adds T·V·α·C·α, which is 0.0516 k per atom at 300 K.

| T (K) | γ = αBV/Cv | α along a (10⁻⁶/K) | along b | along c | α volume | Volume over the static one (%) | Cp (J/(K mol of atoms)) |
| --- | --- | --- | --- | --- | --- | --- | --- |
| 30 | 0.665 | 1.43 | −4.23 | 8.86 | 5.35 | 0.597 | 4.290 |
| 40 | 0.854 | 2.79 | −3.11 | 11.74 | 10.76 | 0.605 | 6.720 |
| 50 | 0.956 | 4.33 | −1.80 | 14.32 | 16.23 | 0.618 | 9.054 |
| 75 | 1.061 | 7.82 | 1.00 | 19.06 | 27.33 | 0.674 | 13.758 |
| 100 | 1.092 | 10.31 | 2.79 | 21.94 | 34.50 | 0.752 | 16.906 |
| 125 | 1.103 | 11.98 | 3.91 | 23.73 | 39.09 | 0.844 | 19.005 |
| 150 | 1.106 | 13.11 | 4.65 | 24.89 | 42.14 | 0.946 | 20.450 |
| 200 | 1.108 | 14.45 | 5.52 | 26.26 | 45.72 | 1.166 | 22.239 |
| 250 | 1.107 | 15.17 | 5.98 | 26.98 | 47.64 | 1.400 | 23.262 |
| 300 | 1.107 | 15.60 | 6.26 | 27.40 | 48.77 | 1.642 | 23.910 |
| 350 | 1.106 | 15.87 | 6.44 | 27.67 | 49.49 | 1.887 | 24.356 |
| 400 | 1.105 | 16.05 | 6.56 | 27.85 | 49.98 | 2.136 | 24.683 |
| 450 | 1.105 | 16.17 | 6.65 | 27.98 | 50.32 | 2.387 | 24.939 |
| 500 | 1.105 | 16.27 | 6.71 | 28.07 | 50.57 | 2.639 | 25.147 |
| 600 | 1.104 | 16.39 | 6.79 | 28.19 | 50.89 | 3.147 | 25.478 |
| 700 | 1.104 | 16.46 | 6.84 | 28.26 | 51.09 | 3.657 | 25.743 |
| 800 | 1.104 | 16.51 | 6.88 | 28.31 | 51.22 | 4.168 | 25.972 |
| 900 | 1.104 | 16.55 | 6.90 | 28.34 | 51.32 | 4.681 | 26.180 |
| 1000 | 1.104 | 16.57 | 6.92 | 28.37 | 51.38 | 5.194 | 26.374 |

Under 30 K the mesh is too coarse for the few modes that count.

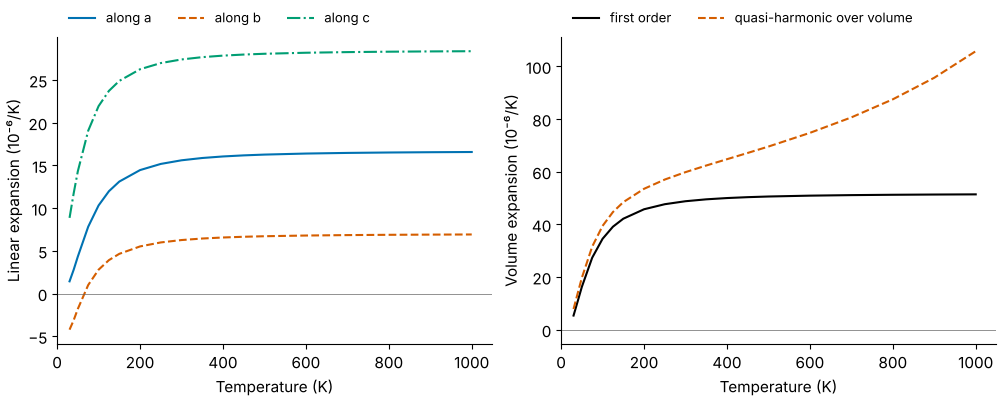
The coefficients of thermal expansion of F3, along the conventional cell's axes to first order (left) and of its volume (right). The quasi-harmonic curve ends where its least free energy leaves the volumes in the fit, or at 1,000 K.

#### The quasi-harmonic approximation over volume

At each of these volumes the cell's shape and the atoms were relaxed in the static potential, and the phonons were calculated again. Energies are in meV per atom, the static one being measured from the static minimum.

| Change (%) | Volume (Å³/atom) | Static energy | Static pressure (GPa) | Lowest mode (THz) | Mean (THz) | Phonons' free energy at 0 K | 300 K | 600 K | 900 K | In the fit |
| --- | --- | --- | --- | --- | --- | --- | --- | --- | --- | --- |
| −3.5 | 27.240 | 3.56 | 1.186 | 0.21 | 4.898 | 30.39 | −30.16 | −171.82 | −353.18 | yes |
| −2.0 | 27.664 | 1.14 | 0.656 | 0.21 | 4.813 | 29.86 | −31.76 | −174.88 | −357.75 | yes |
| −1.0 | 27.946 | 0.28 | 0.321 | 0.21 | 4.760 | 29.53 | −32.61 | −176.52 | −360.18 | yes |
| 0.0 | 28.228 | 0.00 | 0.000 | 0.21 | 4.705 | 29.19 | −33.57 | −178.36 | −362.92 | yes |
| 1.0 | 28.511 | 0.27 | −0.306 | 0.20 | 4.653 | 28.87 | −34.48 | −180.10 | −365.51 | yes |
| 2.0 | 28.793 | 1.07 | −0.595 | 0.20 | 4.601 | 28.54 | −35.43 | −181.92 | −368.22 | yes |
| 3.5 | 29.216 | 3.19 | −1.005 | 0.19 | 4.525 | 28.07 | −36.78 | −184.53 | −372.10 | yes |
| 5.0 | 29.640 | 6.35 | −1.382 | 0.19 | 4.449 | 27.60 | −38.35 | −187.56 | −376.63 | yes |
| 7.0 | 30.204 | 12.03 | −1.828 | 0.17 | 4.348 | 26.97 | −40.55 | −191.85 | −383.02 | yes |
| 9.5 | 30.910 | 21.14 | −2.288 | 0.15 | 4.233 | 26.26 | −43.24 | −197.08 | −390.83 | yes |

The static energy is fitted by a third-order Birch–Murnaghan curve, which gives the calculated pressures within 0.04 GPa, and the phonons' free energy by a parabola, which misses it at 300 K by at most 0.138 meV per atom. Their sum F is least at the equilibrium volume. There B = V·∂²F/∂V², α = (∂s/∂V)/B with s the entropy, and Cp = Cv + T·V·B·α².

| T (K) | Volume (Å³/atom) | B (GPa) | α volume (10⁻⁶/K) | The same to first order | Cp (J/(K mol of atoms)) |
| --- | --- | --- | --- | --- | --- |
| 0 | 28.3935 | 30.8 | 0.0 | 0.0 | 0.000 |
| 50 | 28.4036 | 30.6 | 19.7 | 16.2 | 9.140 |
| 75 | 28.4220 | 30.4 | 31.5 | 27.3 | 13.857 |
| 100 | 28.4477 | 30.1 | 39.4 | 34.5 | 17.003 |
| 125 | 28.4770 | 29.9 | 44.7 | 39.1 | 19.100 |
| 150 | 28.5110 | 29.6 | 48.4 | 42.1 | 20.544 |
| 200 | 28.5834 | 29.0 | 53.5 | 45.7 | 22.338 |
| 250 | 28.6632 | 28.4 | 57.0 | 47.6 | 23.377 |
| 300 | 28.7467 | 27.9 | 59.8 | 48.8 | 24.050 |
| 350 | 28.8348 | 27.3 | 62.3 | 49.5 | 24.530 |
| 400 | 28.9265 | 26.7 | 64.7 | 50.0 | 24.904 |
| 450 | 29.0220 | 26.0 | 67.1 | 50.3 | 25.216 |
| 500 | 29.1210 | 25.4 | 69.5 | 50.6 | 25.494 |
| 600 | 29.3320 | 24.1 | 74.7 | 50.9 | 26.006 |
| 700 | 29.5605 | 22.8 | 80.6 | 51.1 | 26.522 |
| 800 | 29.8100 | 21.4 | 87.5 | 51.2 | 27.092 |
| 900 | 30.0834 | 19.9 | 95.7 | 51.3 | 27.760 |
| 1000 | 30.3871 | 18.4 | 105.7 | 51.4 | 28.583 |

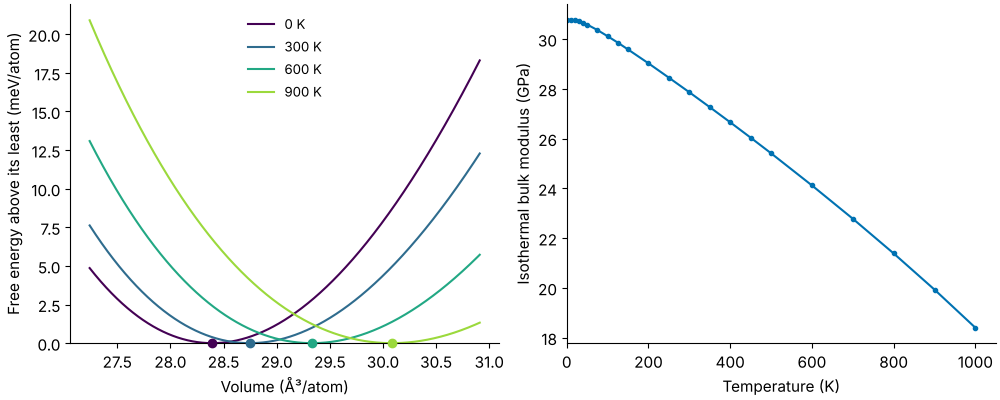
The fitted quasi-harmonic free energy of F3 against volume, each curve measured from its own lowest value, with a dot on each minimum that lies inside the range (left). The bulk modulus is the curvature at the minimum (right).

#### Error bars

The first-order calculation was repeated with a supercell of 663 atoms, a mesh of 8×4×4 and strains of ±1.0%. Its lowest mode is 0.28 THz. At 300 K the two runs give the following.

| Run | α along a (10⁻⁶/K) | along b | along c | α volume | γ = αBV/Cv | Static B (GPa) | Cp (J/(K mol of atoms)) | Entropy (J/(K mol of atoms)) |
| --- | --- | --- | --- | --- | --- | --- | --- | --- |
| Main | 15.60 | 6.26 | 27.40 | 48.77 | 1.11 | 31.34 | 23.91 | 37.31 |
| Repeated | 15.59 | 7.54 | 27.02 | 49.84 | 1.13 | 31.35 | 23.92 | 37.31 |

The fit over volume was repeated without an outer volume.

| Fit | B (GPa) | α volume (10⁻⁶/K) |
| --- | --- | --- |
| All volumes | 27.86 | 59.82 |
| Without the smallest | 27.65 | 58.71 |
| Without the largest | 28.14 | 59.05 |

| Value | Source | Arithmetic | Change |
| --- | --- | --- | --- |
| Volume expansion, first order (10⁻⁶/K) | supercell, mesh and strain | 49.84 − 48.77 | 1.07 |
| Volume expansion, first order (10⁻⁶/K) | the two theories | 59.82 − 48.77 | 11.05 |
| Volume expansion, quasi-harmonic over volume (10⁻⁶/K) | the two theories | 48.77 − 59.82 | −11.05 |
| Volume expansion, quasi-harmonic over volume (10⁻⁶/K) | the fit's range | 58.71 − 59.82 | −1.11 |
| Grüneisen parameter, αBV/Cv | supercell, mesh and strain | 1.13 − 1.11 | 0.02 |
| Grüneisen parameter, αBV/Cv | the two theories | 11.05 × 0.0227, which is BV/Cv in 10⁶ K | 0.25 |
| Cp (J/(K mol of atoms)) | supercell, mesh and strain | 23.92 − 23.91 | 0.01 |
| Cp (J/(K mol of atoms)) | the expansion's bar | 2 × 11.10/48.77 × 0.43, which is Cp − Cv | 0.20 |
| Vibrational entropy (J/(K mol of atoms)) | supercell, mesh and strain | 37.31 − 37.31 | 0.00 |
| Static bulk modulus (GPa) | supercell, mesh and strain | 31.35 − 31.34 | 0.01 |
| Bulk modulus, quasi-harmonic over volume (GPa) | the fit's range | 28.14 − 27.86 | 0.28 |

A value's bar is the root of the sum of the squares of its changes, and at least one in the last place that is printed.

### The polymorph's values

| At 300 K | Value | Error bar | The bar covers |
| --- | --- | --- | --- |
| Volume expansion, first order (10⁻⁶/K) | 48.8 | ±11.1 | supercell, mesh and strain; the two theories |
| Volume expansion, quasi-harmonic over volume (10⁻⁶/K) | 59.8 | ±11.1 | the two theories; the fit's range |
| Grüneisen parameter, αBV/Cv | 1.11 | ±0.25 | supercell, mesh and strain; the two theories |
| Cp (J/(K mol of atoms)) | 23.91 | ±0.20 | supercell, mesh and strain; the expansion's bar |
| Vibrational entropy (J/(K mol of atoms)) | 37.31 | ±0.01 | supercell, mesh and strain |
| Static bulk modulus (GPa) | 31.3 | ±0.1 | supercell, mesh and strain |
| Bulk modulus, quasi-harmonic over volume (GPa) | 27.9 | ±0.3 | the fit's range |
| Cp (J/(g K)) | 0.389 | ±0.003 | supercell, mesh and strain; the expansion's bar |
| Debye temperature of the hot limit, from the mean square frequency (K) | 342 | not calculated | nothing |

The linear expansion of F3 at 300 K, to first order and in 10⁻⁶/K, is:

| Run | Along a | Along b | Along c | Least principal value | Middle | Greatest |
| --- | --- | --- | --- | --- | --- | --- |
| Main | 15.6 | 6.3 | 27.4 | 1.3 | 19.5 | 27.9 |
| Repeated with other settings | 15.6 | 7.5 | 27.0 | 4.1 | 18.2 | 27.6 |

As a test, six supercells were drawn from the harmonic phonons' own distribution of displacements, with zero-point motion. This is the rms force that the harmonic constants miss in them, as a share of the whole, at the first of 100, 300 and 600 K where it passes 40%. The test's supercell is smaller than the phonons', and has harmonic constants of its own. A large share need not shift an element's mean frequency much.

| T (K) | All atoms of F3 | Be | Mg | Cl | As | Ba |
| --- | --- | --- | --- | --- | --- | --- |
| 600 | 46% | 31% | 40% | 47% | 38% | 53% |

No bar covers anharmonicity beyond the quasi-harmonic level or the functional's error. In F3 46% of the rms force at 600 K isn't harmonic, so its values at that temperature and above are rough. No separate long-range electric term is added to the phonons, so the splitting of longitudinal from transverse optical modes is missing at Γ and rough near it. Values above room temperature assume that the phase survives.

## Inelastic neutron scattering of polymorph F3

The phonons here are calculated in the learned interatomic potential that was used for the structure search.

A neutron that creates a phonon loses that phonon's energy, so the scattering at each momentum transfer Q maps the spectrum. For one mode of angular frequency ω and eigenvector e, the strength is |Σ b·exp(−Q·U·Q/2)·(Q·e)/√m|²·(n + 1)·ħ/(2ω). Σ runs over the primitive cell's N atoms, b is the natural element's coherent scattering length in pymatgen's table, U the atom's mean square displacement, m its mass and n the mode's occupation. The dynamical matrix is taken at Q with the atoms' positions in its phases, so e already holds the phase factor through which the atoms interfere. S(Q, E) is the sum of the strengths in an energy bin, averaged over the directions of Q, and divided by N and by the bin's width. Modes under 0.1 THz are left out.

Polymorph F3's values are those of ordering F3-1 (P1, 51 atoms) alone. It stands for 100% of the weight at 300 K, which is its own and that of any other orderings that weren't calculated and are assigned to it. It is periodic, so disorder among the sites isn't included.

### Polymorph F3

The phonons are the learned potential's, from a supercell of 1428 atoms. In each of 40 shells of Q, 0.25 1/Å thick, 100 vectors were drawn at random. The table gives S(Q, E) in thousandths of fm² per meV and atom, averaged over ranges of Q in 1/Å. Empty rows are skipped. Below the optical modes the scattering comes from few of the vectors, and is the least sure. Warming fills the low modes, but its thermal factor also weakens every one-phonon line, so the warm spectrum can lie under the cold one at high energies.

| Energy (meV) | 20 K, Q 0 to 2 | 20 K, Q 2 to 4 | 20 K, Q 4 to 6 | 20 K, Q 6 to 8 | 20 K, Q 8 to 10 | 300 K, Q 2 to 10 |
| --- | --- | --- | --- | --- | --- | --- |
| 0.0 to 1.9 | 1.4 | 14.0 | 52.7 | 49.8 | 139.8 | 325.4 |
| 1.9 to 3.7 | 7.2 | 73.4 | 171.2 | 300.6 | 450.1 | 687.4 |
| 3.7 to 5.6 | 7.3 | 80.2 | 196.5 | 344.4 | 497.8 | 674.1 |
| 5.6 to 7.5 | 6.4 | 76.2 | 182.3 | 333.0 | 494.5 | 538.6 |
| 7.5 to 9.3 | 5.2 | 59.4 | 146.2 | 260.6 | 385.5 | 348.1 |
| 9.3 to 11.2 | 5.6 | 54.7 | 136.5 | 240.6 | 353.9 | 262.2 |
| 11.2 to 13.0 | 8.0 | 65.5 | 162.8 | 280.0 | 400.7 | 265.2 |
| 13.0 to 14.9 | 11.9 | 95.5 | 239.6 | 405.4 | 594.6 | 347.7 |
| 14.9 to 16.8 | 12.6 | 102.1 | 244.6 | 436.0 | 638.3 | 355.0 |
| 16.8 to 18.6 | 12.7 | 99.6 | 240.1 | 439.6 | 627.2 | 332.3 |
| 18.6 to 20.5 | 12.0 | 84.2 | 211.5 | 367.0 | 549.6 | 270.4 |
| 20.5 to 22.4 | 11.9 | 75.7 | 200.4 | 340.7 | 493.1 | 237.2 |
| 22.4 to 24.2 | 11.2 | 63.8 | 168.4 | 296.7 | 426.3 | 194.5 |
| 24.2 to 26.1 | 7.7 | 41.8 | 108.2 | 202.5 | 291.5 | 128.0 |
| 26.1 to 28.0 | 2.2 | 13.4 | 32.0 | 59.1 | 90.0 | 39.2 |
| 28.0 to 29.8 | 1.7 | 9.7 | 25.3 | 45.5 | 67.9 | 28.4 |
| 29.8 to 31.7 | 0.9 | 4.9 | 12.6 | 23.8 | 35.3 | 14.8 |
| 31.7 to 33.5 | 0.6 | 2.9 | 8.3 | 13.5 | 20.6 | 8.5 |
| 33.5 to 35.4 | 0.9 | 4.3 | 12.5 | 21.2 | 31.5 | 12.5 |
| 35.4 to 37.3 | 0.9 | 4.2 | 11.4 | 21.4 | 29.7 | 11.7 |
| 37.3 to 39.1 | 1.5 | 7.9 | 20.8 | 38.2 | 56.1 | 22.2 |
| 39.1 to 41.0 | 2.1 | 12.0 | 31.3 | 56.6 | 80.5 | 34.0 |
| 41.0 to 42.9 | 1.5 | 5.9 | 16.3 | 31.5 | 43.0 | 14.6 |
| 42.9 to 44.7 | 0.2 | 1.1 | 2.8 | 4.8 | 5.9 | 2.3 |
| 44.7 to 46.6 | 1.2 | 6.1 | 16.4 | 27.9 | 40.6 | 15.9 |
| 46.6 to 48.5 | 0.4 | 2.7 | 7.0 | 12.2 | 13.9 | 6.7 |
| 52.2 to 54.0 | 1.2 | 7.3 | 18.4 | 30.2 | 43.3 | 18.4 |
| 57.8 to 59.6 | 1.2 | 6.5 | 17.9 | 31.5 | 41.5 | 17.3 |
| 63.4 to 65.2 | 0.3 | 1.4 | 4.4 | 7.4 | 10.9 | 4.3 |
| 65.2 to 67.1 | 0.7 | 4.2 | 11.3 | 18.9 | 24.6 | 10.7 |
| 70.8 to 72.7 | 1.0 | 5.9 | 14.9 | 24.8 | 33.5 | 13.8 |

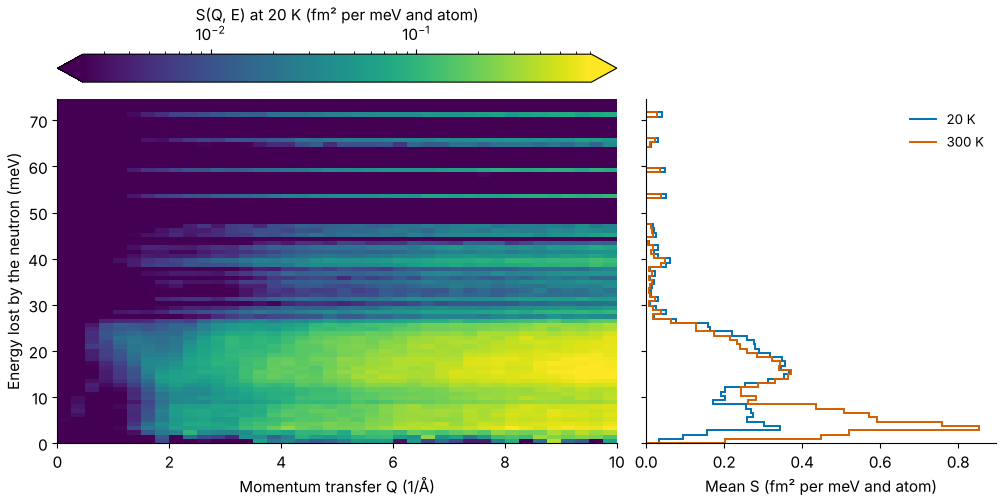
The coherent one-phonon scattering by a powder of F3 at 20 K (left, on a logarithmic scale), and its mean over Q from 2 to 10 1/Å at two temperatures (right). The speckle comes from sampling 100 vectors in each shell of Q.

These are the peaks of the mean spectrum at 20 K. A peak is a bin, 0.93 meV wide, that stands over three combined standard errors above the dip between it and any higher one. The search starts after the first bin that lies wholly above 0.1 THz, and at most the ten highest are listed.

| Energy (meV) | THz | S (fm² per meV and atom) | Standard error of S over ten batches of directions |
| --- | --- | --- | --- |
| 3.3 | 0.79 | 0.3419 | ±0.0035 |
| 9.8 | 2.37 | 0.2011 | ±0.0016 |
| 15.4 | 3.72 | 0.3653 | ±0.0034 |
| 28.4 | 6.87 | 0.0497 | ±0.0005 |
| 31.2 | 7.55 | 0.0298 | ±0.0007 |
| 39.6 | 9.58 | 0.0606 | ±0.0008 |
| 53.6 | 12.95 | 0.0496 | ±0.0010 |
| 59.2 | 14.31 | 0.0484 | ±0.0008 |
| 65.7 | 15.88 | 0.0295 | ±0.0006 |
| 71.3 | 17.24 | 0.0396 | ±0.0006 |

### Limits

As a test, six supercells were drawn from the harmonic phonons' own distribution of displacements, with zero-point motion. This is the rms force that the harmonic constants miss in them, as a share of the whole, at the first of 100, 300 and 600 K where it passes 40%. The test's supercell is smaller than the phonons', and has harmonic constants of its own. A large share need not shift an element's mean frequency much.

| T (K) | All atoms of F3 | Be | Mg | Cl | As | Ba |
| --- | --- | --- | --- | --- | --- | --- |
| 600 | 46% | 31% | 40% | 47% | 38% | 53% |

The bars cover the sampling alone. Incoherent scattering, absorption, scattering by several phonons and the modes' widths are left out, as is which Q and E an instrument can reach. In F3 46% of the rms force at 600 K isn't harmonic, so its values at that temperature and above are rough. No separate long-range electric term is added to the phonons, so the splitting of longitudinal from transverse optical modes is missing at Γ and rough near it.

## Powder patterns and thermal motion of polymorph F3

DFT here is VASP in r²SCAN+rVV10.

The phonons here are calculated in the learned interatomic potential that was used for the structure search.

A powder pattern is how a laboratory would recognise the phase. The lines' places follow from the cell by Bragg's law, λ = 2d sin θ, and their strengths from the structure factor F = Σ f·exp(−2π² g·U·g)·exp(2πi g·r), summed over the atoms. Here g is the reciprocal vector of length 1/d, r an atom's place, U its tensor of mean square displacements, and f its scattering strength. For X-rays f starts at the atomic number and falls with sin θ/λ, and for neutrons it's a fixed length, which doesn't grow with the atomic number. Both come from standard tables for neutral, natural atoms. The wavelength is set to λ = 1.5406 Å (copper Kα₁) throughout.

Polymorph F3's values are those of ordering F3-1 (P1, 51 atoms) alone. It stands for 100% of the weight at 300 K, which is its own and that of any other orderings that weren't calculated and are assigned to it. It is periodic, so disorder among the sites isn't included.

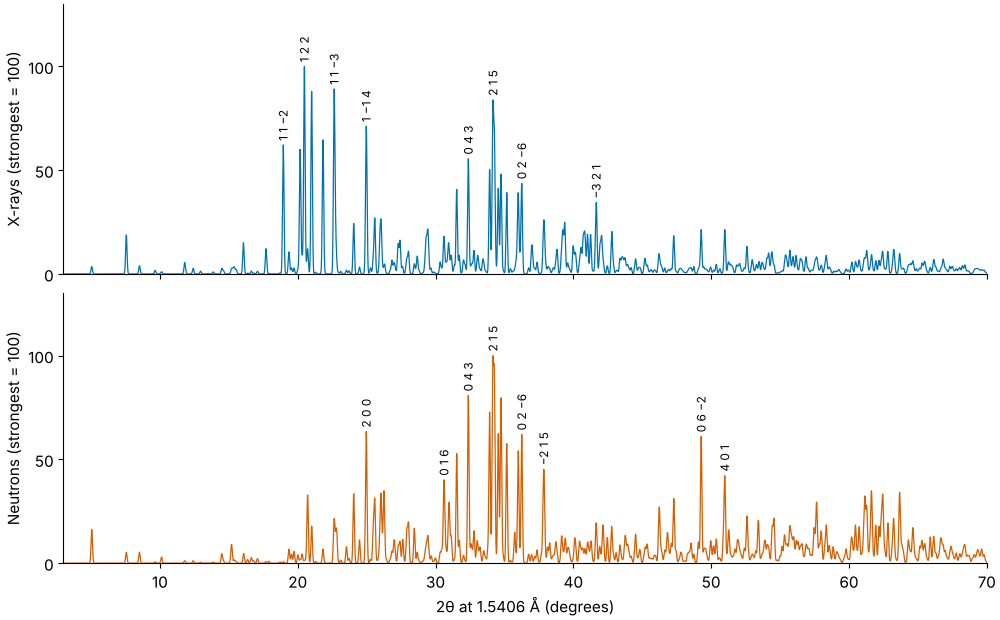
The calculated powder pattern of F3, for X-rays (top) and neutrons (bottom). Lines are given a full width of 0.12°, and some strong peaks are labelled, in the conventional cell of F3, by the reflection that adds the most at their top.

### Polymorph F3

DFT's static cell, in P1, has a = 7.122, b = 11.761 and c = 17.561 Å, with α = 82.3°, β = 84.2° and γ = 88.9°. The thermal strain comes from the learned potential's phonons in twelve strained cells. To first order it is the elastic compliance times Σ E·γ/V, where E is a mode's energy with its zero-point part, γ its Grüneisen tensor and V the volume. At 300 K that gives 0.53%, 0.23% and 0.89% along a, b and c. The cell then has a = 7.160, b = 11.789 and c = 17.717 Å, with α = 82.2°, β = 84.3° and γ = 88.7°, which is 1.6% larger in volume. The fractional coordinates are left as DFT's.

#### Thermal motion

An atom of mass m has U = Σ E·e·e*/(m·ω²), averaged over the mesh's wave vectors and summed over the branches, where E is a mode's energy with its zero-point part and e the atom's part of its eigenvector. These come from the learned potential's harmonic phonons, on a mesh of 10×6×4. A finite mesh misses a little of the longest waves' motion. At 300 K the distinct sites have the following, in Å², with B = 8π²U for the mean.

| Element and Wyckoff letter | x | y | z | Least U | Middle | Greatest | Mean U | B |
| --- | --- | --- | --- | --- | --- | --- | --- | --- |
| Be a | 0.9304 | 0.3650 | 0.4602 | 0.0122 | 0.0138 | 0.0156 | 0.0139 | 1.10 |
| Be a | 0.3930 | 0.2085 | 0.4972 | 0.0116 | 0.0124 | 0.0153 | 0.0131 | 1.03 |
| Mg a | 0.3327 | 0.9005 | 0.5611 | 0.0112 | 0.0135 | 0.0227 | 0.0158 | 1.25 |
| Mg a | 0.2018 | 0.7377 | 0.4558 | 0.0105 | 0.0155 | 0.0189 | 0.0150 | 1.18 |
| Mg a | 0.8330 | 0.6850 | 0.5744 | 0.0122 | 0.0145 | 0.0183 | 0.0150 | 1.18 |
| Mg a | 0.6910 | 0.8621 | 0.4489 | 0.0118 | 0.0131 | 0.0187 | 0.0145 | 1.14 |
| Mg a | 0.7977 | 0.0830 | 0.5471 | 0.0120 | 0.0133 | 0.0240 | 0.0164 | 1.30 |
| Mg a | 0.6432 | 0.5689 | 0.4409 | 0.0110 | 0.0141 | 0.0180 | 0.0144 | 1.13 |
| Mg a | 0.2644 | 0.4362 | 0.5307 | 0.0110 | 0.0178 | 0.0411 | 0.0233 | 1.84 |
| Cl a | 0.8336 | 0.8435 | 0.3218 | 0.0163 | 0.0170 | 0.0269 | 0.0201 | 1.58 |
| Cl a | 0.8087 | 0.6156 | 0.7132 | 0.0140 | 0.0189 | 0.0985 | 0.0438 | 3.46 |
| Cl a | 0.8648 | 0.7512 | 0.1169 | 0.0152 | 0.0168 | 0.0200 | 0.0173 | 1.37 |
| Cl a | 0.8953 | 0.3880 | 0.9771 | 0.0147 | 0.0165 | 0.0195 | 0.0169 | 1.33 |
| Cl a | 0.9131 | 0.6983 | 0.9063 | 0.0166 | 0.0175 | 0.0216 | 0.0185 | 1.46 |
| Cl a | 0.3576 | 0.7525 | 0.1212 | 0.0156 | 0.0176 | 0.0209 | 0.0180 | 1.43 |
| Cl a | 0.8521 | 0.1300 | 0.2401 | 0.0141 | 0.0164 | 0.0194 | 0.0166 | 1.31 |
| Cl a | 0.3000 | 0.8283 | 0.3253 | 0.0143 | 0.0217 | 0.0267 | 0.0209 | 1.65 |
| Cl a | 0.8577 | 0.4462 | 0.1679 | 0.0140 | 0.0144 | 0.0204 | 0.0163 | 1.28 |
| Cl a | 0.6882 | 0.1035 | 0.6795 | 0.0119 | 0.0198 | 0.0296 | 0.0204 | 1.61 |
| Cl a | 0.3947 | 0.3883 | 0.9779 | 0.0157 | 0.0175 | 0.0197 | 0.0176 | 1.39 |
| Cl a | 0.4359 | 0.0101 | 0.8602 | 0.0134 | 0.0148 | 0.0204 | 0.0162 | 1.28 |
| Cl a | 0.9465 | 0.0053 | 0.8464 | 0.0151 | 0.0173 | 0.0231 | 0.0185 | 1.46 |
| Cl a | 0.3467 | 0.4462 | 0.1788 | 0.0146 | 0.0177 | 0.0192 | 0.0172 | 1.35 |
| Cl a | 0.3123 | 0.8869 | 0.6992 | 0.0135 | 0.0298 | 0.0381 | 0.0272 | 2.14 |
| Cl a | 0.3650 | 0.1425 | 0.2353 | 0.0146 | 0.0150 | 0.0172 | 0.0156 | 1.23 |
| Cl a | 0.0189 | 0.3419 | 0.3458 | 0.0118 | 0.0195 | 0.0233 | 0.0182 | 1.44 |
| Cl a | 0.2177 | 0.4589 | 0.6627 | 0.0131 | 0.0283 | 0.1051 | 0.0489 | 3.86 |
| Cl a | 0.3795 | 0.0603 | 0.0521 | 0.0147 | 0.0156 | 0.0182 | 0.0161 | 1.27 |
| Cl a | 0.4172 | 0.6948 | 0.8979 | 0.0160 | 0.0183 | 0.0247 | 0.0197 | 1.55 |
| Cl a | 0.9596 | 0.2972 | 0.8002 | 0.0128 | 0.0165 | 0.0209 | 0.0168 | 1.32 |
| Cl a | 0.8885 | 0.0613 | 0.0512 | 0.0154 | 0.0173 | 0.0184 | 0.0170 | 1.34 |
| Cl a | 0.4739 | 0.3204 | 0.7903 | 0.0139 | 0.0219 | 0.0268 | 0.0209 | 1.65 |
| Cl a | 0.6044 | 0.5852 | 0.3072 | 0.0148 | 0.0191 | 0.0369 | 0.0236 | 1.86 |
| As a | 0.9809 | 0.8829 | 0.5340 | 0.0097 | 0.0102 | 0.0209 | 0.0136 | 1.07 |
| As a | 0.9962 | 0.5567 | 0.4683 | 0.0078 | 0.0101 | 0.0188 | 0.0122 | 0.97 |
| As a | 0.5927 | 0.3511 | 0.4904 | 0.0083 | 0.0103 | 0.0177 | 0.0121 | 0.95 |
| As a | 0.5266 | 0.0575 | 0.4576 | 0.0088 | 0.0152 | 0.0258 | 0.0166 | 1.31 |
| As a | 0.4893 | 0.7004 | 0.5345 | 0.0098 | 0.0128 | 0.0200 | 0.0142 | 1.12 |
| As a | 0.0869 | 0.2275 | 0.5378 | 0.0093 | 0.0103 | 0.0176 | 0.0124 | 0.98 |
| Ba a | 0.6652 | 0.1886 | 0.9256 | 0.0124 | 0.0141 | 0.0162 | 0.0142 | 1.12 |
| Ba a | 0.6027 | 0.9358 | 0.1852 | 0.0132 | 0.0143 | 0.0157 | 0.0144 | 1.14 |
| Ba a | 0.6991 | 0.8471 | 0.7761 | 0.0127 | 0.0178 | 0.0251 | 0.0185 | 1.46 |
| Ba a | 0.0998 | 0.0624 | 0.3759 | 0.0116 | 0.0166 | 0.0220 | 0.0167 | 1.32 |
| Ba a | 0.6247 | 0.5741 | 0.0441 | 0.0135 | 0.0142 | 0.0159 | 0.0146 | 1.15 |
| Ba a | 0.1212 | 0.2597 | 0.1089 | 0.0129 | 0.0137 | 0.0149 | 0.0138 | 1.09 |
| Ba a | 0.5945 | 0.3175 | 0.3035 | 0.0112 | 0.0168 | 0.0172 | 0.0150 | 1.19 |
| Ba a | 0.2417 | 0.1446 | 0.7201 | 0.0153 | 0.0165 | 0.0304 | 0.0207 | 1.64 |
| Ba a | 0.1493 | 0.8740 | 0.9828 | 0.0137 | 0.0140 | 0.0156 | 0.0144 | 1.14 |
| Ba a | 0.1720 | 0.5052 | 0.8404 | 0.0122 | 0.0170 | 0.0214 | 0.0168 | 1.33 |
| Ba a | 0.0645 | 0.6182 | 0.2578 | 0.0146 | 0.0171 | 0.0211 | 0.0176 | 1.39 |
| Ba a | 0.7781 | 0.3797 | 0.6503 | 0.0118 | 0.0152 | 0.0217 | 0.0162 | 1.28 |

| T (K) | Mean U of Be | Mean U of Mg | Mean U of Cl | Mean U of As | Mean U of Ba |
| --- | --- | --- | --- | --- | --- |
| 0 | 0.0053 | 0.0038 | 0.0039 | 0.0021 | 0.0019 |
| 100 | 0.0071 | 0.0067 | 0.0079 | 0.0049 | 0.0056 |
| 200 | 0.0100 | 0.0113 | 0.0143 | 0.0092 | 0.0108 |
| 300 | 0.0135 | 0.0163 | 0.0209 | 0.0135 | 0.0161 |
| 400 | 0.0172 | 0.0215 | 0.0277 | 0.0179 | 0.0214 |
| 600 | 0.0249 | 0.0319 | 0.0413 | 0.0268 | 0.0321 |
| 900 | 0.0368 | 0.0476 | 0.0618 | 0.0401 | 0.0480 |

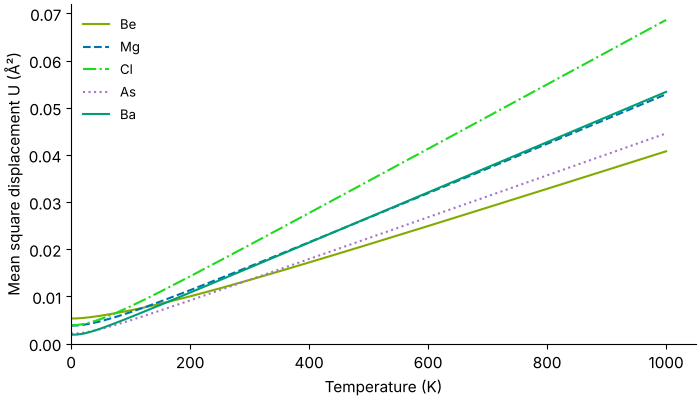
The harmonic mean square displacement along one direction in F3, averaged over directions and over each element's atoms. What remains at 0 K is zero-point motion.

#### The strongest X-ray line, worked through

For 1 2 2, d = 4.3326 Å, so 2θ = 20.48° and sin θ/λ = 0.1154 per Å. Each element's sum is over its atoms in the calculated cell of 51, and holds their phases and thermal factors.

| Element | f (electrons) | Sum, real part | Imaginary part |
| --- | --- | --- | --- |
| Be | 2.86 | −0.530 | −1.409 |
| Mg | 10.15 | −1.127 | 2.580 |
| Cl | 14.75 | −4.762 | 3.183 |
| As | 29.83 | 0.480 | −0.905 |
| Ba | 50.09 | 8.141 | −7.669 |

Adding f times each sum gives |F| = 481.5 electrons. The line's strength is |F|² times the number of equivalent reflections, 2, times the Lorentz and polarisation factor (1 + cos²2θ)/(sin²θ·cos θ) = 60.4. Neutrons have the same form without the factor 1 + cos²2θ.

#### Lines

From 2θ = 3.1° to 70°, 748 distinct reflections reach 1% of the strongest for X-rays or for neutrons. These are the 150 strongest. Reflections that overlap are listed apart.

| h k l | d (Å) | 2θ (°) | Equivalents | X-ray F (electrons) | X-ray strength (strongest = 100) | Neutron F (fm) | Neutron strength (strongest = 100) |
| --- | --- | --- | --- | --- | --- | --- | --- |
| 0 0 1 | 17.4683 | 5.05 | 2 | 22.1 | 3.6 | 14.4 | 18.8 |
| 0 1 0 | 11.6786 | 7.56 | 2 | 75.8 | 18.7 | 12.2 | 6.0 |
| 0 0 3 | 5.8228 | 15.20 | 2 | 45.6 | 1.7 | 29.3 | 8.7 |
| 0 1 3 | 5.5158 | 16.06 | 2 | 132.4 | 12.5 | 3.3 | 0.1 |
| 1 −1 2 | 5.0075 | 17.70 | 2 | 144.5 | 12.2 | 10.9 | 0.9 |
| 1 1 −2 | 4.6789 | 18.95 | 2 | 350.6 | 62.2 | 11.3 | 0.8 |
| 1 2 1 | 4.5814 | 19.36 | 2 | 121.9 | 7.2 | 30.2 | 5.7 |
| −1 2 1 | 4.3983 | 20.17 | 2 | 367.0 | 59.9 | 17.9 | 1.9 |
| 0 0 4 | 4.3671 | 20.32 | 2 | 131.6 | 7.6 | 30.0 | 5.1 |
| 1 2 2 | 4.3326 | 20.48 | 2 | 481.5 | 100.0 | 16.1 | 1.5 |
| 0 1 4 | 4.2839 | 20.72 | 2 | 168.8 | 12.0 | 83.2 | 38.1 |
| 1 −1 3 | 4.2250 | 21.01 | 2 | 459.5 | 86.4 | 21.1 | 2.4 |
| 1 2 −1 | 4.2239 | 21.02 | 2 | 63.4 | 1.6 | 58.7 | 18.4 |
| −1 2 2 | 4.0673 | 21.83 | 2 | 413.7 | 64.6 | 39.9 | 7.9 |
| 1 1 −3 | 3.9239 | 22.64 | 2 | 484.0 | 82.0 | 64.2 | 19.1 |
| 1 2 3 | 3.9087 | 22.73 | 2 | 224.5 | 17.5 | 45.4 | 9.5 |
| 0 3 0 | 3.8929 | 22.83 | 2 | 72.7 | 1.8 | 57.1 | 14.9 |
| 1 2 −2 | 3.7774 | 23.53 | 2 | 74.8 | 1.8 | 46.3 | 9.2 |
| 0 3 −1 | 3.6955 | 24.06 | 2 | 281.0 | 24.3 | 97.2 | 38.9 |
| −1 2 3 | 3.6331 | 24.48 | 2 | 105.9 | 3.3 | 57.2 | 13.1 |
| 1 −1 4 | 3.5643 | 24.96 | 2 | 347.0 | 34.4 | 87.2 | 29.2 |
| 2 0 0 | 3.5623 | 24.98 | 2 | 255.6 | 18.6 | 93.4 | 33.5 |
| 2 0 1 | 3.5589 | 25.00 | 2 | 271.4 | 21.0 | 57.1 | 12.5 |
| 0 0 5 | 3.4937 | 25.48 | 2 | 141.3 | 5.5 | 64.7 | 15.5 |
| 0 1 5 | 3.4781 | 25.59 | 2 | 298.4 | 24.1 | 87.4 | 28.0 |
| 1 3 0 | 3.4300 | 25.96 | 2 | 174.4 | 8.0 | 30.7 | 3.4 |
| 2 0 −1 | 3.4257 | 25.99 | 2 | 188.7 | 9.3 | 68.0 | 16.4 |
| 2 0 2 | 3.4168 | 26.06 | 2 | 256.2 | 17.1 | 89.4 | 28.3 |
| 2 −1 0 | 3.3982 | 26.20 | 2 | 56.7 | 0.8 | 51.4 | 9.2 |
| 0 3 −2 | 3.3901 | 26.27 | 2 | 3.7 | 0.0 | 95.9 | 32.1 |
| −2 1 1 | 3.3026 | 26.98 | 2 | 132.6 | 4.3 | 53.3 | 9.4 |
| 1 3 −1 | 3.2652 | 27.29 | 2 | 218.2 | 11.3 | 45.5 | 6.7 |
| −1 3 2 | 3.2495 | 27.42 | 2 | 255.5 | 15.3 | 56.5 | 10.2 |
| 2 −1 2 | 3.2261 | 27.63 | 2 | 51.3 | 0.6 | 59.5 | 11.2 |
| 2 0 −2 | 3.1916 | 27.93 | 2 | 127.6 | 3.7 | 64.0 | 12.7 |
| 2 0 3 | 3.1796 | 28.04 | 2 | 215.6 | 10.4 | 83.0 | 21.2 |
| 2 1 3 | 3.1338 | 28.46 | 2 | 149.0 | 4.8 | 80.7 | 19.5 |
| −2 1 2 | 3.1110 | 28.67 | 2 | 198.7 | 8.4 | 44.9 | 5.9 |
| 1 −1 5 | 3.0434 | 29.32 | 2 | 260.0 | 13.7 | 54.2 | 8.3 |
| −1 3 3 | 3.0332 | 29.42 | 2 | 266.6 | 14.3 | 59.4 | 9.9 |
| 1 3 −2 | 3.0268 | 29.49 | 2 | 194.5 | 7.6 | 37.5 | 3.9 |
| 2 2 −1 | 2.9329 | 30.45 | 2 | 110.9 | 2.3 | 52.5 | 7.3 |
| 0 4 0 | 2.9196 | 30.60 | 2 | 232.6 | 10.0 | 64.2 | 10.8 |
| 0 1 6 | 2.9186 | 30.61 | 2 | 164.5 | 5.0 | 103.4 | 27.9 |
| 0 0 6 | 2.9114 | 30.68 | 2 | 111.1 | 2.3 | 60.7 | 9.6 |
| 0 4 2 | 2.8883 | 30.94 | 2 | 239.9 | 10.4 | 75.0 | 14.4 |
| 2 1 4 | 2.8829 | 30.99 | 2 | 186.2 | 6.2 | 98.7 | 24.8 |
| 2 −2 2 | 2.8727 | 31.11 | 2 | 142.6 | 3.6 | 53.2 | 7.2 |
| −2 1 3 | 2.8686 | 31.15 | 2 | 186.1 | 6.2 | 59.9 | 9.1 |
| 0 2 −5 | 2.8347 | 31.54 | 2 | 484.4 | 40.7 | 157.8 | 61.4 |
| 0 4 −1 | 2.8187 | 31.72 | 2 | 225.2 | 8.7 | 68.6 | 11.5 |
| 0 4 3 | 2.7631 | 32.37 | 2 | 546.4 | 49.0 | 195.2 | 89.4 |
| 1 4 1 | 2.7469 | 32.57 | 2 | 134.8 | 2.9 | 63.3 | 9.3 |
| 0 3 −4 | 2.7292 | 32.79 | 2 | 265.0 | 11.2 | 88.4 | 17.9 |
| 1 4 0 | 2.7107 | 33.02 | 2 | 174.0 | 4.8 | 67.5 | 10.3 |
| 2 3 0 | 2.6406 | 33.92 | 2 | 554.8 | 45.6 | 195.2 | 82.0 |
| 1 −4 1 | 2.6268 | 34.10 | 2 | 162.0 | 3.8 | 57.4 | 7.0 |
| 2 1 5 | 2.6228 | 34.16 | 2 | 712.7 | 74.2 | 217.0 | 100.0 |
| −2 1 4 | 2.6147 | 34.27 | 2 | 627.1 | 57.0 | 211.5 | 94.4 |
| −1 1 6 | 2.6107 | 34.32 | 2 | 215.3 | 6.7 | 44.8 | 4.2 |
| 0 4 4 | 2.5938 | 34.55 | 2 | 525.8 | 39.4 | 185.1 | 71.3 |
| 2 −3 1 | 2.5796 | 34.75 | 2 | 584.9 | 48.1 | 212.2 | 92.6 |
| 2 3 −1 | 2.5501 | 35.16 | 2 | 531.1 | 38.7 | 178.4 | 64.1 |
| 0 1 7 | 2.5104 | 35.74 | 2 | 108.9 | 1.6 | 91.4 | 16.3 |
| 2 −3 2 | 2.4927 | 36.00 | 2 | 507.2 | 33.5 | 167.3 | 54.0 |
| 1 1 −6 | 2.4839 | 36.13 | 2 | 226.3 | 6.6 | 29.9 | 1.7 |
| 0 2 −6 | 2.4759 | 36.25 | 2 | 569.7 | 41.6 | 191.8 | 70.0 |
| 1 0 7 | 2.4301 | 36.96 | 2 | 258.8 | 8.2 | 48.7 | 4.4 |
| 1 3 6 | 2.4265 | 37.02 | 2 | 259.8 | 8.3 | 21.8 | 0.9 |
| 2 1 6 | 2.3771 | 37.82 | 2 | 310.1 | 11.2 | 113.4 | 22.7 |
| −2 1 5 | 2.3731 | 37.88 | 2 | 397.3 | 18.4 | 135.0 | 32.0 |
| 3 1 1 | 2.3491 | 38.28 | 2 | 138.8 | 2.2 | 79.5 | 10.9 |
| 1 4 −3 | 2.3180 | 38.82 | 2 | 309.1 | 10.5 | 43.2 | 3.1 |
| 2 4 1 | 2.2993 | 39.15 | 2 | 267.4 | 7.7 | 85.8 | 12.2 |
| −1 3 6 | 2.2942 | 39.24 | 2 | 389.0 | 16.3 | 28.7 | 1.4 |
| 1 0 −7 | 2.2867 | 39.37 | 2 | 446.3 | 21.3 | 43.7 | 3.1 |
| 1 5 1 | 2.2532 | 39.98 | 2 | 352.4 | 12.8 | 34.4 | 1.9 |
| 2 −4 0 | 2.2476 | 40.09 | 2 | 227.5 | 5.3 | 75.0 | 8.9 |
| 1 5 2 | 2.2437 | 40.16 | 2 | 256.9 | 6.7 | 47.0 | 3.5 |
| −1 4 5 | 2.2288 | 40.44 | 2 | 202.9 | 4.1 | 67.7 | 7.2 |
| −1 5 1 | 2.2228 | 40.55 | 2 | 311.5 | 9.7 | 29.6 | 1.4 |
| 3 2 2 | 2.2157 | 40.69 | 2 | 264.9 | 7.0 | 33.8 | 1.8 |
| 1 −5 0 | 2.2132 | 40.74 | 2 | 290.3 | 8.3 | 30.6 | 1.4 |
| 3 −1 3 | 2.2102 | 40.79 | 2 | 270.2 | 7.2 | 25.9 | 1.0 |
| 1 −4 4 | 2.2075 | 40.85 | 2 | 351.4 | 12.2 | 37.5 | 2.2 |
| 1 3 7 | 2.1983 | 41.02 | 2 | 410.2 | 16.4 | 69.0 | 7.3 |
| 3 1 −2 | 2.1870 | 41.25 | 2 | 407.2 | 16.0 | 50.1 | 3.8 |
| 3 2 3 | 2.1680 | 41.62 | 2 | 395.8 | 14.8 | 52.8 | 4.1 |
| 2 4 4 | 2.1663 | 41.66 | 2 | 220.5 | 4.6 | 89.9 | 12.0 |
| −3 2 1 | 2.1650 | 41.68 | 2 | 428.7 | 17.3 | 55.5 | 4.6 |
| 1 4 −4 | 2.1522 | 41.94 | 2 | 285.6 | 7.6 | 12.8 | 0.2 |
| 1 0 8 | 2.1471 | 42.05 | 2 | 398.7 | 14.7 | 31.9 | 1.5 |
| 2 2 −5 | 2.1419 | 42.16 | 2 | 230.7 | 4.9 | 100.8 | 14.7 |
| −2 4 3 | 2.1271 | 42.46 | 2 | 196.8 | 3.5 | 97.6 | 13.7 |
| 2 −2 6 | 2.1125 | 42.77 | 2 | 253.7 | 5.7 | 98.4 | 13.7 |
| 3 −1 4 | 2.1116 | 42.79 | 2 | 359.0 | 11.4 | 34.4 | 1.7 |
| 2 4 5 | 2.0665 | 43.77 | 2 | 131.4 | 1.5 | 71.1 | 6.9 |
| −2 4 4 | 2.0336 | 44.52 | 2 | 135.8 | 1.5 | 84.7 | 9.5 |
| 2 2 −6 | 1.9619 | 46.24 | 2 | 158.2 | 1.9 | 101.3 | 12.7 |
| 2 −2 7 | 1.9382 | 46.84 | 2 | 94.0 | 0.6 | 97.5 | 11.5 |
| 0 2 9 | 1.9208 | 47.28 | 2 | 471.4 | 15.7 | 153.1 | 27.9 |
| 1 −1 9 | 1.8553 | 49.06 | 2 | 156.8 | 1.6 | 97.0 | 10.5 |
| 0 6 −2 | 1.8478 | 49.28 | 2 | 565.1 | 20.6 | 248.9 | 68.7 |
| 2 1 9 | 1.7929 | 50.89 | 2 | 24.2 | 0.0 | 83.1 | 7.3 |
| 4 0 1 | 1.7896 | 50.99 | 2 | 588.2 | 20.6 | 205.9 | 44.4 |
| 4 0 0 | 1.7811 | 51.25 | 2 | 176.6 | 1.8 | 83.8 | 7.3 |
| 4 0 2 | 1.7795 | 51.30 | 2 | 180.4 | 1.9 | 100.8 | 10.5 |
| 2 2 9 | 1.7657 | 51.73 | 2 | 33.0 | 0.1 | 84.0 | 7.2 |
| −2 2 8 | 1.7603 | 51.90 | 2 | 102.8 | 0.6 | 91.2 | 8.5 |
| 0 2 10 | 1.7390 | 52.58 | 2 | 382.5 | 8.1 | 140.2 | 19.6 |
| 0 5 8 | 1.7143 | 53.40 | 2 | 108.2 | 0.6 | 105.4 | 10.8 |
| 0 5 −6 | 1.7128 | 53.45 | 2 | 59.4 | 0.2 | 108.7 | 11.5 |
| 1 −1 10 | 1.6842 | 54.43 | 2 | 151.5 | 1.2 | 85.9 | 6.9 |
| 0 7 2 | 1.6809 | 54.55 | 2 | 77.3 | 0.3 | 95.1 | 8.5 |
| 0 3 10 | 1.6804 | 54.57 | 2 | 174.1 | 1.6 | 97.3 | 8.9 |
| 0 7 3 | 1.6642 | 55.14 | 2 | 124.6 | 0.8 | 95.8 | 8.5 |
| 2 2 −8 | 1.6596 | 55.31 | 2 | 208.2 | 2.1 | 101.5 | 9.5 |
| 3 0 −7 | 1.6423 | 55.94 | 2 | 372.1 | 6.7 | 65.6 | 3.9 |
| 4 3 1 | 1.6407 | 56.00 | 2 | 90.6 | 0.4 | 95.5 | 8.2 |
| 2 6 −2 | 1.6326 | 56.31 | 2 | 96.0 | 0.4 | 105.6 | 9.9 |
| 2 −6 3 | 1.6026 | 57.46 | 2 | 96.0 | 0.4 | 93.2 | 7.5 |
| 0 5 9 | 1.6025 | 57.46 | 2 | 152.7 | 1.1 | 93.2 | 7.5 |
| 2 1 −9 | 1.5989 | 57.60 | 2 | 219.1 | 2.2 | 89.0 | 6.8 |
| 2 5 8 | 1.5977 | 57.65 | 2 | 295.6 | 3.9 | 140.6 | 17.0 |
| 4 1 6 | 1.5928 | 57.84 | 2 | 154.7 | 1.1 | 101.0 | 8.7 |
| −4 1 4 | 1.5898 | 57.96 | 2 | 185.7 | 1.5 | 103.9 | 9.2 |
| 2 −1 10 | 1.5887 | 58.01 | 2 | 204.1 | 1.9 | 98.3 | 8.2 |
| −2 5 7 | 1.5797 | 58.37 | 2 | 237.8 | 2.5 | 112.5 | 10.7 |
| 4 −3 3 | 1.5683 | 58.83 | 2 | 29.0 | 0.0 | 90.8 | 6.9 |
| 2 7 2 | 1.5371 | 60.15 | 2 | 134.7 | 0.7 | 93.1 | 7.0 |
| 2 7 3 | 1.5299 | 60.46 | 2 | 349.2 | 4.9 | 151.3 | 18.3 |
| 4 2 −4 | 1.5237 | 60.73 | 2 | 361.2 | 5.2 | 146.5 | 17.1 |
| 4 4 4 | 1.5159 | 61.08 | 2 | 292.1 | 3.4 | 130.8 | 13.5 |
| 2 5 −6 | 1.5142 | 61.16 | 2 | 364.0 | 5.2 | 182.4 | 26.2 |
| 2 5 9 | 1.5115 | 61.28 | 2 | 357.7 | 5.0 | 133.4 | 14.0 |
| 2 7 4 | 1.5113 | 61.29 | 2 | 310.4 | 3.8 | 128.6 | 13.0 |
| −2 7 2 | 1.5038 | 61.62 | 2 | 326.5 | 4.1 | 169.2 | 22.2 |
| 4 −2 6 | 1.5031 | 61.66 | 2 | 358.5 | 5.0 | 140.8 | 15.4 |
| −2 5 8 | 1.4967 | 61.95 | 2 | 379.8 | 5.5 | 145.8 | 16.4 |
| 2 −5 7 | 1.4920 | 62.17 | 2 | 361.6 | 5.0 | 146.9 | 16.5 |
| −4 4 2 | 1.4886 | 62.32 | 2 | 319.9 | 3.9 | 143.8 | 15.8 |
| −2 7 3 | 1.4866 | 62.42 | 2 | 371.7 | 5.2 | 144.4 | 15.9 |
| 4 4 5 | 1.4856 | 62.47 | 2 | 401.9 | 6.1 | 178.2 | 24.2 |
| 2 1 −10 | 1.4778 | 62.83 | 2 | 434.0 | 7.0 | 157.0 | 18.6 |
| 2 −1 11 | 1.4693 | 63.24 | 2 | 439.4 | 7.1 | 158.6 | 18.8 |
| −4 4 3 | 1.4608 | 63.65 | 2 | 354.6 | 4.6 | 157.4 | 18.4 |
| 4 2 −5 | 1.4600 | 63.69 | 2 | 361.9 | 4.7 | 162.9 | 19.6 |
| 4 −2 7 | 1.4409 | 64.63 | 2 | 360.8 | 4.6 | 149.4 | 16.2 |
| −2 5 9 | 1.4161 | 65.91 | 2 | 228.7 | 1.8 | 106.1 | 7.9 |
| 2 −5 8 | 1.4116 | 66.15 | 2 | 232.9 | 1.8 | 124.4 | 10.9 |

### Limits

As a test, six supercells were drawn from the harmonic phonons' own distribution of displacements, with zero-point motion. This is the rms force that the harmonic constants miss in them, as a share of the whole, at the first of 100, 300 and 600 K where it passes 40%. The test's supercell is smaller than the phonons', and has harmonic constants of its own. A large share need not shift an element's mean frequency much.

| T (K) | All atoms of F3 | Be | Mg | Cl | As | Ba |
| --- | --- | --- | --- | --- | --- | --- |
| 600 | 46% | 31% | 40% | 47% | 38% | 53% |

Texture, absorption, anomalous scattering and diffuse scattering are left out. Each ordering is periodic, so lines that come only from its order would be weaker, broader or absent in a disordered sample. In F3 46% of the rms force at 600 K isn't harmonic, so its values at that temperature and above are rough. No separate long-range electric term is added to the phonons, so the splitting of longitudinal from transverse optical modes is missing at Γ and rough near it.

## Local structure and the atoms' vibrations of polymorph F3

The phonons here are calculated in the learned interatomic potential that was used for the structure search.

Total scattering and X-ray absorption fine structure see distances between atoms, blurred by vibration. Neighbours tend to move together, so the blur is less than their separate motions would give. For two atoms joined by the unit vector d, the mean square relative displacement is σ² = d·U₁·d + d·U₂·d − 2⟨(d·u₁)(d·u₂)⟩, where U is an atom's own mean square displacement and the last term is summed over all the phonons with their phases.

Polymorph F3's values are those of ordering F3-1 (P1, 51 atoms) alone. It stands for 100% of the weight at 300 K, which is its own and that of any other orderings that weren't calculated and are assigned to it. It is periodic, so disorder among the sites isn't included.

### Polymorph F3

The phonons are the learned potential's, from a supercell of 1428 atoms and a mesh of 10×6×4 wave vectors. Distances are those of its static structure, with no thermal expansion.

#### Near contacts

Each row is a set of contacts that symmetry makes equal, in the first shell of its two elements. Two elements are listed if their shortest distance is within 1.25 times the larger of their nearest-neighbour distances. A shell ends at the widest gap in their distances that begins within 1.35 times the shortest. σ² is in Å². The last column is the share of the two atoms' separate motion at 300 K that their moving together removes.

| Pair | Length (Å) | In the primitive cell | σ² at 20 K | σ² at 100 K | σ² at 200 K | σ² at 300 K | σ² at 450 K | σ² at 600 K | Correlation |
| --- | --- | --- | --- | --- | --- | --- | --- | --- | --- |
| Be–Cl | 2.085 | 1 | 0.0053 | 0.0055 | 0.0063 | 0.0075 | 0.0099 | 0.0125 | 71% |
| Be–As | 2.165 | 1 | 0.0039 | 0.0040 | 0.0044 | 0.0051 | 0.0064 | 0.0079 | 78% |
| Be–As | 2.196 | 1 | 0.0042 | 0.0043 | 0.0047 | 0.0055 | 0.0070 | 0.0087 | 73% |
| Be–As | 2.238 | 1 | 0.0044 | 0.0045 | 0.0051 | 0.0061 | 0.0080 | 0.0100 | 72% |
| Be–As | 2.316 | 1 | 0.0053 | 0.0056 | 0.0067 | 0.0083 | 0.0112 | 0.0144 | 67% |
| Be–As | 2.320 | 1 | 0.0055 | 0.0057 | 0.0067 | 0.0084 | 0.0113 | 0.0144 | 60% |
| Be–As | 2.420 | 1 | 0.0067 | 0.0074 | 0.0097 | 0.0127 | 0.0177 | 0.0230 | 49% |
| Ba–Be | 3.409 | 1 | 0.0060 | 0.0078 | 0.0112 | 0.0152 | 0.0216 | 0.0282 | 42% |
| Ba–Be | 3.620 | 1 | 0.0068 | 0.0090 | 0.0132 | 0.0181 | 0.0259 | 0.0339 | 41% |
| Ba–Be | 3.711 | 1 | 0.0070 | 0.0108 | 0.0172 | 0.0242 | 0.0350 | 0.0461 | 31% |
| Ba–Be | 3.906 | 1 | 0.0065 | 0.0083 | 0.0119 | 0.0162 | 0.0231 | 0.0302 | 40% |
| Ba–Be | 3.924 | 1 | 0.0075 | 0.0108 | 0.0166 | 0.0232 | 0.0336 | 0.0443 | 27% |
| Ba–Be | 4.139 | 1 | 0.0068 | 0.0098 | 0.0151 | 0.0210 | 0.0303 | 0.0398 | 30% |
| Ba–Be | 4.369 | 1 | 0.0071 | 0.0104 | 0.0164 | 0.0229 | 0.0332 | 0.0437 | 26% |
| Mg–Cl | 2.360 | 1 | 0.0036 | 0.0038 | 0.0047 | 0.0060 | 0.0083 | 0.0107 | 86% |
| Mg–Cl | 2.362 | 1 | 0.0035 | 0.0037 | 0.0045 | 0.0057 | 0.0079 | 0.0101 | 83% |
| Mg–Cl | 2.386 | 1 | 0.0038 | 0.0040 | 0.0050 | 0.0064 | 0.0089 | 0.0115 | 80% |
| Mg–Cl | 2.396 | 1 | 0.0038 | 0.0041 | 0.0051 | 0.0067 | 0.0093 | 0.0120 | 81% |
| Mg–Cl | 2.412 | 1 | 0.0039 | 0.0041 | 0.0052 | 0.0068 | 0.0094 | 0.0122 | 73% |
| Mg–Cl | 2.428 | 1 | 0.0042 | 0.0045 | 0.0058 | 0.0077 | 0.0108 | 0.0140 | 78% |
| Mg–Cl | 2.443 | 1 | 0.0043 | 0.0047 | 0.0062 | 0.0083 | 0.0117 | 0.0153 | 74% |
| Mg–As | 2.547 | 1 | 0.0031 | 0.0034 | 0.0044 | 0.0057 | 0.0080 | 0.0104 | 78% |
| Mg–As | 2.559 | 1 | 0.0032 | 0.0034 | 0.0044 | 0.0057 | 0.0080 | 0.0104 | 76% |
| Mg–As | 2.573 | 1 | 0.0033 | 0.0035 | 0.0046 | 0.0061 | 0.0086 | 0.0111 | 69% |
| Mg–As | 2.574 | 1 | 0.0034 | 0.0038 | 0.0051 | 0.0067 | 0.0095 | 0.0124 | 78% |
| Mg–As | 2.581 | 1 | 0.0034 | 0.0037 | 0.0049 | 0.0065 | 0.0091 | 0.0119 | 69% |
| Mg–As | 2.602 | 1 | 0.0036 | 0.0039 | 0.0052 | 0.0070 | 0.0099 | 0.0129 | 71% |
| Mg–As | 2.603 | 1 | 0.0034 | 0.0038 | 0.0051 | 0.0068 | 0.0097 | 0.0126 | 69% |
| Mg–As | 2.604 | 1 | 0.0034 | 0.0038 | 0.0051 | 0.0067 | 0.0095 | 0.0124 | 71% |
| Mg–As | 2.606 | 1 | 0.0035 | 0.0039 | 0.0053 | 0.0071 | 0.0100 | 0.0131 | 74% |
| Mg–As | 2.608 | 1 | 0.0036 | 0.0040 | 0.0053 | 0.0072 | 0.0102 | 0.0133 | 72% |
| Mg–As | 2.611 | 1 | 0.0037 | 0.0041 | 0.0057 | 0.0077 | 0.0109 | 0.0143 | 75% |
| Mg–As | 2.612 | 1 | 0.0036 | 0.0039 | 0.0052 | 0.0070 | 0.0098 | 0.0129 | 70% |
| Mg–As | 2.650 | 1 | 0.0040 | 0.0045 | 0.0064 | 0.0088 | 0.0126 | 0.0165 | 66% |
| Mg–As | 2.657 | 1 | 0.0039 | 0.0044 | 0.0061 | 0.0083 | 0.0118 | 0.0155 | 75% |
| Mg–As | 2.677 | 1 | 0.0039 | 0.0044 | 0.0062 | 0.0085 | 0.0121 | 0.0159 | 64% |
| Mg–As | 2.683 | 1 | 0.0044 | 0.0052 | 0.0077 | 0.0107 | 0.0155 | 0.0204 | 64% |
| Mg–As | 2.692 | 1 | 0.0042 | 0.0049 | 0.0071 | 0.0098 | 0.0141 | 0.0186 | 77% |
| Mg–As | 2.706 | 1 | 0.0044 | 0.0052 | 0.0076 | 0.0105 | 0.0152 | 0.0199 | 63% |
| Mg–As | 2.706 | 1 | 0.0045 | 0.0052 | 0.0076 | 0.0106 | 0.0152 | 0.0200 | 64% |
| Mg–As | 2.707 | 1 | 0.0042 | 0.0049 | 0.0071 | 0.0098 | 0.0140 | 0.0185 | 66% |
| Mg–As | 2.822 | 1 | 0.0072 | 0.0113 | 0.0195 | 0.0284 | 0.0419 | 0.0556 | 45% |
| Ba–Mg | 3.544 | 1 | 0.0041 | 0.0057 | 0.0091 | 0.0129 | 0.0189 | 0.0249 | 51% |
| Ba–Cl | 2.996 | 1 | 0.0033 | 0.0039 | 0.0060 | 0.0084 | 0.0123 | 0.0162 | 71% |
| Ba–Cl | 3.026 | 1 | 0.0034 | 0.0043 | 0.0067 | 0.0094 | 0.0138 | 0.0182 | 74% |
| Ba–Cl | 3.030 | 1 | 0.0035 | 0.0044 | 0.0070 | 0.0099 | 0.0144 | 0.0191 | 70% |
| Ba–Cl | 3.038 | 1 | 0.0032 | 0.0042 | 0.0065 | 0.0092 | 0.0134 | 0.0176 | 64% |
| Ba–Cl | 3.054 | 1 | 0.0037 | 0.0049 | 0.0079 | 0.0112 | 0.0164 | 0.0217 | 68% |
| Ba–Cl | 3.054 | 1 | 0.0036 | 0.0046 | 0.0072 | 0.0103 | 0.0150 | 0.0198 | 66% |
| Ba–Cl | 3.056 | 1 | 0.0037 | 0.0048 | 0.0077 | 0.0110 | 0.0162 | 0.0214 | 67% |
| Ba–Cl | 3.065 | 1 | 0.0036 | 0.0046 | 0.0073 | 0.0104 | 0.0152 | 0.0200 | 63% |
| Ba–Cl | 3.070 | 1 | 0.0036 | 0.0047 | 0.0076 | 0.0108 | 0.0158 | 0.0209 | 62% |
| Ba–Cl | 3.072 | 1 | 0.0036 | 0.0046 | 0.0074 | 0.0105 | 0.0153 | 0.0202 | 63% |
| Ba–Cl | 3.073 | 1 | 0.0036 | 0.0046 | 0.0073 | 0.0103 | 0.0151 | 0.0199 | 63% |
| Ba–Cl | 3.080 | 1 | 0.0038 | 0.0049 | 0.0079 | 0.0113 | 0.0165 | 0.0219 | 62% |
| Ba–Cl | 3.083 | 1 | 0.0039 | 0.0051 | 0.0083 | 0.0118 | 0.0174 | 0.0230 | 63% |
| Ba–Cl | 3.087 | 1 | 0.0038 | 0.0050 | 0.0081 | 0.0116 | 0.0170 | 0.0224 | 60% |
| Ba–Cl | 3.089 | 1 | 0.0040 | 0.0053 | 0.0087 | 0.0124 | 0.0182 | 0.0241 | 77% |
| Ba–Cl | 3.093 | 1 | 0.0038 | 0.0050 | 0.0080 | 0.0115 | 0.0169 | 0.0223 | 62% |
| Ba–Cl | 3.093 | 1 | 0.0038 | 0.0055 | 0.0092 | 0.0132 | 0.0194 | 0.0257 | 62% |
| Ba–Cl | 3.095 | 1 | 0.0036 | 0.0049 | 0.0080 | 0.0114 | 0.0167 | 0.0221 | 61% |
| Ba–Cl | 3.097 | 1 | 0.0037 | 0.0049 | 0.0079 | 0.0112 | 0.0165 | 0.0218 | 61% |
| Ba–Cl | 3.098 | 1 | 0.0039 | 0.0051 | 0.0082 | 0.0118 | 0.0172 | 0.0228 | 61% |
| Ba–Cl | 3.103 | 1 | 0.0038 | 0.0050 | 0.0081 | 0.0116 | 0.0170 | 0.0225 | 59% |
| Ba–Cl | 3.103 | 1 | 0.0038 | 0.0050 | 0.0082 | 0.0117 | 0.0171 | 0.0226 | 60% |
| Ba–Cl | 3.105 | 1 | 0.0040 | 0.0053 | 0.0086 | 0.0123 | 0.0180 | 0.0238 | 57% |
| Ba–Cl | 3.105 | 1 | 0.0040 | 0.0053 | 0.0087 | 0.0125 | 0.0184 | 0.0243 | 65% |
| Ba–Cl | 3.107 | 1 | 0.0042 | 0.0058 | 0.0096 | 0.0139 | 0.0204 | 0.0271 | 73% |
| Ba–Cl | 3.108 | 1 | 0.0041 | 0.0057 | 0.0094 | 0.0135 | 0.0198 | 0.0263 | 62% |
| Ba–Cl | 3.109 | 1 | 0.0040 | 0.0054 | 0.0089 | 0.0128 | 0.0188 | 0.0249 | 64% |
| Ba–Cl | 3.112 | 1 | 0.0042 | 0.0060 | 0.0100 | 0.0144 | 0.0212 | 0.0281 | 59% |
| Ba–Cl | 3.116 | 1 | 0.0038 | 0.0052 | 0.0084 | 0.0121 | 0.0177 | 0.0234 | 59% |
| Ba–Cl | 3.117 | 1 | 0.0041 | 0.0054 | 0.0089 | 0.0128 | 0.0189 | 0.0250 | 58% |
| Ba–Cl | 3.123 | 1 | 0.0040 | 0.0055 | 0.0090 | 0.0130 | 0.0191 | 0.0252 | 58% |
| Ba–Cl | 3.124 | 1 | 0.0041 | 0.0056 | 0.0093 | 0.0134 | 0.0197 | 0.0261 | 57% |
| Ba–Cl | 3.128 | 1 | 0.0041 | 0.0057 | 0.0094 | 0.0135 | 0.0199 | 0.0263 | 55% |
| Ba–Cl | 3.130 | 1 | 0.0042 | 0.0058 | 0.0096 | 0.0139 | 0.0204 | 0.0270 | 57% |
| Ba–Cl | 3.135 | 1 | 0.0041 | 0.0056 | 0.0093 | 0.0134 | 0.0197 | 0.0261 | 55% |
| Ba–Cl | 3.138 | 1 | 0.0045 | 0.0066 | 0.0113 | 0.0163 | 0.0241 | 0.0319 | 59% |
| Ba–Cl | 3.138 | 1 | 0.0043 | 0.0063 | 0.0106 | 0.0152 | 0.0225 | 0.0298 | 56% |
| Ba–Cl | 3.141 | 1 | 0.0041 | 0.0057 | 0.0095 | 0.0137 | 0.0201 | 0.0266 | 57% |
| Ba–Cl | 3.144 | 1 | 0.0043 | 0.0060 | 0.0101 | 0.0146 | 0.0215 | 0.0284 | 55% |
| Ba–Cl | 3.145 | 1 | 0.0042 | 0.0058 | 0.0097 | 0.0140 | 0.0206 | 0.0273 | 54% |
| Ba–Cl | 3.146 | 1 | 0.0043 | 0.0059 | 0.0099 | 0.0142 | 0.0209 | 0.0277 | 54% |
| Ba–Cl | 3.150 | 1 | 0.0042 | 0.0060 | 0.0100 | 0.0145 | 0.0213 | 0.0282 | 53% |
| Ba–Cl | 3.152 | 1 | 0.0044 | 0.0062 | 0.0105 | 0.0152 | 0.0224 | 0.0297 | 53% |
| Ba–Cl | 3.152 | 1 | 0.0046 | 0.0071 | 0.0123 | 0.0178 | 0.0263 | 0.0349 | 59% |
| Ba–Cl | 3.154 | 1 | 0.0044 | 0.0063 | 0.0107 | 0.0155 | 0.0229 | 0.0303 | 64% |
| Ba–Cl | 3.156 | 1 | 0.0043 | 0.0061 | 0.0102 | 0.0147 | 0.0216 | 0.0287 | 52% |
| Ba–Cl | 3.156 | 1 | 0.0044 | 0.0063 | 0.0106 | 0.0154 | 0.0227 | 0.0300 | 54% |
| Ba–Cl | 3.156 | 1 | 0.0043 | 0.0061 | 0.0103 | 0.0148 | 0.0219 | 0.0290 | 53% |
| Ba–Cl | 3.158 | 1 | 0.0044 | 0.0063 | 0.0106 | 0.0154 | 0.0227 | 0.0300 | 54% |
| Ba–Cl | 3.161 | 1 | 0.0042 | 0.0073 | 0.0128 | 0.0187 | 0.0276 | 0.0367 | 45% |
| Ba–Cl | 3.163 | 1 | 0.0045 | 0.0065 | 0.0109 | 0.0158 | 0.0233 | 0.0309 | 52% |
| Ba–Cl | 3.164 | 1 | 0.0045 | 0.0065 | 0.0111 | 0.0160 | 0.0236 | 0.0313 | 54% |
| Ba–Cl | 3.166 | 1 | 0.0046 | 0.0068 | 0.0116 | 0.0169 | 0.0249 | 0.0330 | 51% |
| Ba–Cl | 3.166 | 1 | 0.0045 | 0.0066 | 0.0112 | 0.0162 | 0.0239 | 0.0317 | 55% |
| Ba–Cl | 3.167 | 1 | 0.0044 | 0.0063 | 0.0107 | 0.0155 | 0.0229 | 0.0303 | 50% |
| Ba–Cl | 3.169 | 1 | 0.0043 | 0.0063 | 0.0107 | 0.0155 | 0.0229 | 0.0303 | 50% |
| Ba–Cl | 3.171 | 1 | 0.0045 | 0.0064 | 0.0108 | 0.0156 | 0.0230 | 0.0305 | 51% |
| Ba–Cl | 3.174 | 1 | 0.0046 | 0.0068 | 0.0116 | 0.0168 | 0.0248 | 0.0329 | 56% |
| Ba–Cl | 3.175 | 1 | 0.0047 | 0.0070 | 0.0121 | 0.0175 | 0.0259 | 0.0343 | 54% |
| Ba–Cl | 3.177 | 1 | 0.0044 | 0.0065 | 0.0110 | 0.0159 | 0.0235 | 0.0311 | 49% |
| Ba–Cl | 3.178 | 1 | 0.0047 | 0.0071 | 0.0121 | 0.0176 | 0.0261 | 0.0346 | 51% |
| Ba–Cl | 3.181 | 1 | 0.0049 | 0.0079 | 0.0139 | 0.0202 | 0.0299 | 0.0397 | 54% |
| Ba–Cl | 3.184 | 1 | 0.0046 | 0.0067 | 0.0115 | 0.0166 | 0.0245 | 0.0325 | 48% |
| Ba–Cl | 3.192 | 1 | 0.0046 | 0.0068 | 0.0117 | 0.0170 | 0.0251 | 0.0333 | 46% |
| Ba–Cl | 3.198 | 1 | 0.0047 | 0.0069 | 0.0119 | 0.0172 | 0.0255 | 0.0338 | 48% |
| Ba–Cl | 3.205 | 1 | 0.0047 | 0.0071 | 0.0122 | 0.0177 | 0.0262 | 0.0347 | 45% |
| Ba–Cl | 3.211 | 1 | 0.0045 | 0.0069 | 0.0119 | 0.0173 | 0.0255 | 0.0338 | 41% |
| Ba–Cl | 3.214 | 1 | 0.0048 | 0.0073 | 0.0126 | 0.0183 | 0.0271 | 0.0359 | 55% |
| Ba–Cl | 3.215 | 1 | 0.0049 | 0.0074 | 0.0128 | 0.0186 | 0.0276 | 0.0366 | 47% |
| Ba–Cl | 3.215 | 1 | 0.0049 | 0.0074 | 0.0129 | 0.0187 | 0.0276 | 0.0367 | 48% |
| Ba–Cl | 3.217 | 1 | 0.0043 | 0.0068 | 0.0117 | 0.0170 | 0.0251 | 0.0333 | 43% |
| Ba–Cl | 3.227 | 1 | 0.0049 | 0.0075 | 0.0131 | 0.0190 | 0.0281 | 0.0373 | 46% |
| Ba–Cl | 3.256 | 1 | 0.0058 | 0.0102 | 0.0183 | 0.0268 | 0.0399 | 0.0530 | 45% |
| Ba–Cl | 3.261 | 1 | 0.0049 | 0.0076 | 0.0133 | 0.0194 | 0.0286 | 0.0380 | 46% |
| Ba–Cl | 3.263 | 1 | 0.0054 | 0.0089 | 0.0158 | 0.0231 | 0.0343 | 0.0455 | 38% |
| Ba–Cl | 3.263 | 1 | 0.0053 | 0.0088 | 0.0155 | 0.0227 | 0.0336 | 0.0446 | 39% |
| Ba–Cl | 3.267 | 1 | 0.0055 | 0.0090 | 0.0159 | 0.0233 | 0.0346 | 0.0459 | 39% |
| Ba–Cl | 3.276 | 1 | 0.0065 | 0.0121 | 0.0221 | 0.0326 | 0.0485 | 0.0645 | 43% |
| Ba–Cl | 3.280 | 1 | 0.0051 | 0.0082 | 0.0145 | 0.0211 | 0.0313 | 0.0416 | 38% |
| Ba–Cl | 3.292 | 1 | 0.0052 | 0.0087 | 0.0153 | 0.0224 | 0.0332 | 0.0441 | 36% |
| Ba–Cl | 3.342 | 1 | 0.0055 | 0.0102 | 0.0184 | 0.0271 | 0.0402 | 0.0534 | 24% |
| Ba–Cl | 3.399 | 1 | 0.0065 | 0.0122 | 0.0224 | 0.0330 | 0.0491 | 0.0653 | 22% |
| Ba–Cl | 3.433 | 1 | 0.0060 | 0.0114 | 0.0207 | 0.0305 | 0.0454 | 0.0603 | 18% |
| Ba–Cl | 3.520 | 1 | 0.0077 | 0.0177 | 0.0333 | 0.0493 | 0.0736 | 0.0980 | −5% |
| Ba–As | 3.275 | 1 | 0.0027 | 0.0040 | 0.0069 | 0.0100 | 0.0148 | 0.0196 | 65% |
| Ba–As | 3.286 | 1 | 0.0029 | 0.0046 | 0.0081 | 0.0118 | 0.0175 | 0.0233 | 60% |
| Ba–As | 3.360 | 1 | 0.0031 | 0.0050 | 0.0089 | 0.0130 | 0.0192 | 0.0255 | 56% |
| Ba–As | 3.390 | 1 | 0.0033 | 0.0060 | 0.0108 | 0.0159 | 0.0236 | 0.0314 | 46% |
| Ba–As | 3.478 | 1 | 0.0039 | 0.0078 | 0.0145 | 0.0214 | 0.0319 | 0.0424 | 40% |
| Ba–As | 3.492 | 1 | 0.0036 | 0.0066 | 0.0120 | 0.0176 | 0.0262 | 0.0348 | 43% |
| Ba–As | 3.642 | 1 | 0.0043 | 0.0090 | 0.0168 | 0.0248 | 0.0370 | 0.0492 | 28% |
| Ba–As | 3.651 | 1 | 0.0045 | 0.0104 | 0.0195 | 0.0289 | 0.0432 | 0.0574 | 20% |
| Ba–As | 3.779 | 1 | 0.0049 | 0.0121 | 0.0230 | 0.0342 | 0.0510 | 0.0679 | 6% |
| Ba–As | 3.802 | 1 | 0.0045 | 0.0101 | 0.0190 | 0.0281 | 0.0419 | 0.0558 | 11% |

Where a shell is narrow, a measurement sees its thermal σ² and the static variance of its lengths added together. By kind, and split at any gap of over 0.2 Å, these are:

| Pair | Contacts in the primitive cell | Mean length (Å) | Static variance (Å²) | Thermal σ² at 20 K (Å²) | At 300 K | Range of lengths (Å) | Range of σ² at 300 K |
| --- | --- | --- | --- | --- | --- | --- | --- |
| Be–Cl | 1 | 2.085 | 0.0000 | 0.0053 | 0.0075 | 2.085 to 2.085 | 0.0075 to 0.0075 |
| Be–As | 6 | 2.276 | 0.0074 | 0.0050 | 0.0077 | 2.165 to 2.420 | 0.0051 to 0.0127 |
| Ba–Be from 3.41 Å | 1 | 3.409 | 0.0000 | 0.0060 | 0.0152 | 3.409 to 3.409 | 0.0152 to 0.0152 |
| Ba–Be from 3.62 Å | 4 | 3.790 | 0.0166 | 0.0070 | 0.0204 | 3.620 to 3.924 | 0.0162 to 0.0242 |
| Ba–Be from 4.14 Å | 1 | 4.139 | 0.0000 | 0.0068 | 0.0210 | 4.139 to 4.139 | 0.0210 to 0.0210 |
| Ba–Be from 4.37 Å | 1 | 4.369 | 0.0000 | 0.0071 | 0.0229 | 4.369 to 4.369 | 0.0229 to 0.0229 |
| Mg–Cl | 7 | 2.398 | 0.0009 | 0.0039 | 0.0068 | 2.360 to 2.443 | 0.0057 to 0.0083 |
| Mg–As | 21 | 2.637 | 0.0042 | 0.0039 | 0.0088 | 2.547 to 2.822 | 0.0057 to 0.0284 |
| Ba–Mg | 1 | 3.544 | 0.0000 | 0.0041 | 0.0129 | 3.544 to 3.544 | 0.0129 to 0.0129 |
| Ba–Cl | 84 | 3.158 | 0.0076 | 0.0044 | 0.0161 | 2.996 to 3.520 | 0.0084 to 0.0493 |
| Ba–As | 10 | 3.516 | 0.0338 | 0.0038 | 0.0206 | 3.275 to 3.802 | 0.0100 to 0.0342 |

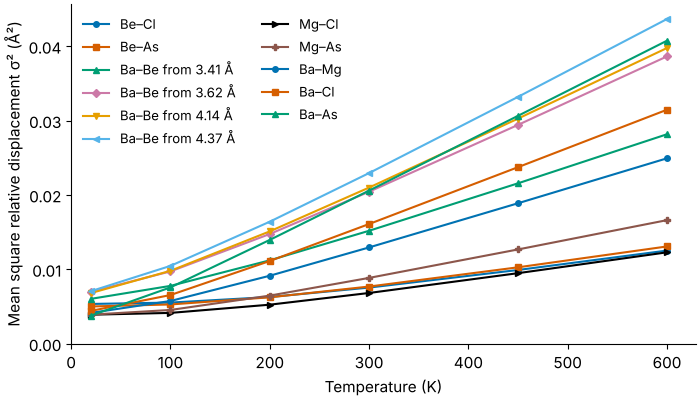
The mean σ² of each kind of near contact in F3. A stiff bond has a small value that rises slowly.

#### Pair distribution

Every pair within 13.5 Å adds a Gaussian of variance σ² at its distance. With ρᵢⱼ(r) the pairs of two elements per Å and per atom, each counted from both of its atoms, ρ the atoms per Å³ and w an element's weight, G(r) = Σ wᵢ·wⱼ·ρᵢⱼ(r)/(⟨w⟩²·r) − 4πr·ρ. Here ρ = 1/28.228. For X-rays w is taken as the atomic number, and for neutrons it is the natural element's scattering length in pymatgen's table. At 300 K, in 1/Å²:

| r (Å) | X-rays | neutrons |
| --- | --- | --- |
| 1.20 | −0.53 | −0.53 |
| 1.30 | −0.58 | −0.58 |
| 1.40 | −0.62 | −0.62 |
| 1.50 | −0.67 | −0.67 |
| 1.60 | −0.71 | −0.71 |
| 1.70 | −0.76 | −0.76 |
| 1.80 | −0.80 | −0.80 |
| 1.90 | −0.84 | −0.83 |
| 2.00 | −0.88 | −0.81 |
| 2.10 | −0.90 | −0.69 |
| 2.20 | −0.90 | −0.59 |
| 2.30 | −0.88 | −0.48 |
| 2.40 | −0.85 | −0.39 |
| 2.50 | −0.70 | −0.45 |
| 2.60 | −0.48 | −0.36 |
| 2.70 | −0.74 | −0.66 |
| 2.80 | −0.96 | −0.95 |
| 2.90 | −0.43 | −0.64 |
| 3.00 | 1.25 | 0.48 |
| 3.10 | 2.68 | 1.46 |
| 3.20 | 2.35 | 1.32 |
| 3.30 | 1.15 | 0.84 |
| 3.40 | 0.29 | 0.90 |
| 3.50 | −0.05 | 1.26 |
| 3.60 | −0.21 | 1.27 |
| 3.70 | −0.38 | 0.86 |
| 3.80 | −0.51 | 0.37 |
| 3.90 | −0.55 | 0.02 |
| 4.00 | −0.54 | −0.19 |
| 4.10 | −0.50 | −0.28 |
| 4.20 | −0.57 | −0.41 |
| 4.30 | −0.79 | −0.64 |
| 4.40 | −0.99 | −0.87 |
| 4.50 | −1.08 | −1.00 |
| 4.60 | −1.02 | −1.01 |
| 4.70 | −0.74 | −0.86 |
| 4.80 | −0.15 | −0.50 |
| 4.90 | 0.70 | 0.02 |
| 5.00 | 1.66 | 0.59 |
| 5.10 | 2.34 | 0.93 |
| 5.20 | 2.15 | 0.80 |
| 5.30 | 1.08 | 0.24 |
| 5.40 | −0.08 | −0.35 |
| 5.50 | −0.64 | −0.60 |
| 5.60 | −0.58 | −0.43 |
| 5.70 | −0.12 | −0.01 |
| 5.80 | 0.47 | 0.44 |
| 5.90 | 0.95 | 0.77 |
| 6.00 | 1.14 | 0.92 |
| 6.10 | 1.02 | 0.93 |
| 6.20 | 0.66 | 0.81 |
| 6.30 | 0.18 | 0.54 |
| 6.40 | −0.28 | 0.15 |
| 6.50 | −0.65 | −0.22 |
| 6.60 | −0.94 | −0.53 |
| 6.70 | −1.12 | −0.77 |
| 6.80 | −1.08 | −0.87 |
| 6.90 | −0.80 | −0.78 |
| 7.00 | −0.41 | −0.56 |
| 7.10 | −0.18 | −0.41 |
| 7.20 | −0.26 | −0.44 |
| 7.30 | −0.48 | −0.57 |
| 7.40 | −0.59 | −0.64 |
| 7.50 | −0.55 | −0.58 |
| 7.60 | −0.42 | −0.39 |
| 7.70 | −0.18 | −0.01 |
| 7.80 | 0.18 | 0.54 |
| 7.90 | 0.47 | 1.07 |
| 8.00 | 0.49 | 1.29 |

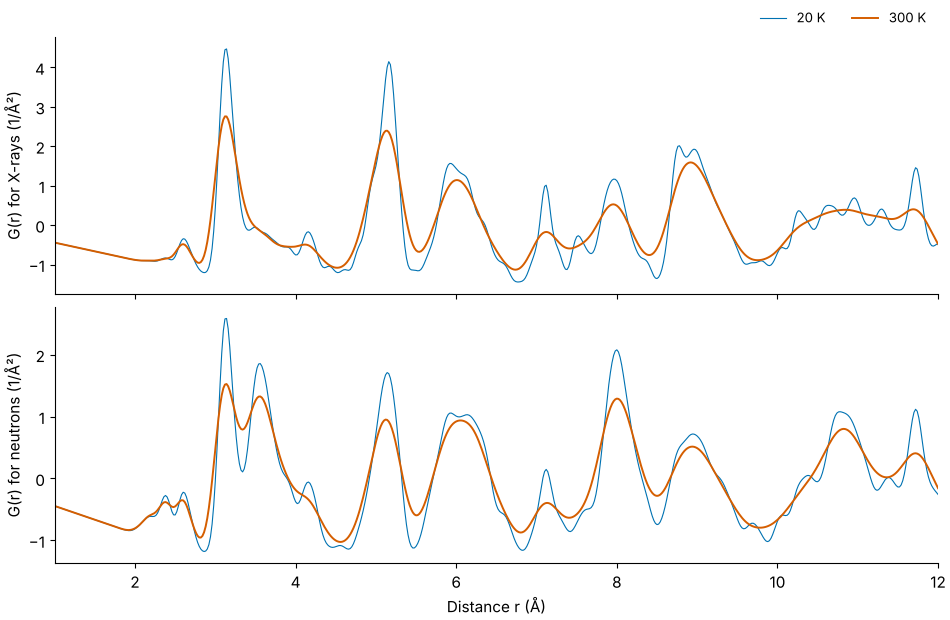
The reduced pair distribution function of F3 at 20 and 300 K, weighted for X-rays and for neutrons. The peaks' widths come from harmonic vibration alone, with no instrument's blur.

#### Kinetic energies and isotopes

An atom's kinetic energy K is half of its share of every mode's energy, and its mean force constant is its mass times its mean square angular frequency. K exceeds the classical 3kT/2 by an amount that, when hot, goes as the force constant over the mass, so among one element's sites the stiffest draws the heavy isotopes most. Modes too soft to count elsewhere are given their classical energy here. For a nominal isotope one unit heavier than the element's mean mass m, whether or not it has one, ln β = (K/kT − 3/2)/(m + 1), to first order in the mass. For the first site below at 300 K that is (50.391/25.852 − 1.5)/(9.01 + 1) = 44.87×10⁻³. Between two phases at equilibrium the difference of their 1000 ln β is the vibrational part of the fractionation, per thousand. In the heaviest elements the nucleus's size matters more.

| Element | Atoms | Nearest neighbour (Å) | K at 20 K (meV) | K at 300 K | K at 600 K | Force constant (N/m) | 1000 ln β at 300 K | At 600 K |
| --- | --- | --- | --- | --- | --- | --- | --- | --- |
| Be | 1 | 2.085 | 36.988 | 50.391 | 83.661 | 89 | 44.87 | 11.79 |
| Be | 1 | 2.165 | 41.837 | 53.702 | 85.553 | 117 | 57.66 | 15.45 |
| Mg | 1 | 2.396 | 22.502 | 43.479 | 79.963 | 93 | 7.19 | 1.84 |
| Mg | 1 | 2.428 | 22.613 | 43.504 | 79.975 | 94 | 7.22 | 1.85 |
| Mg | 1 | 2.443 | 23.106 | 43.703 | 80.079 | 98 | 7.53 | 1.93 |
| Mg | 1 | 2.386 | 23.056 | 43.755 | 80.109 | 99 | 7.61 | 1.95 |
| Mg | 1 | 2.412 | 20.885 | 42.903 | 79.664 | 82 | 6.31 | 1.61 |
| Mg | 1 | 2.362 | 24.000 | 44.158 | 80.320 | 108 | 8.22 | 2.11 |
| Mg | 1 | 2.360 | 20.436 | 43.022 | 79.734 | 85 | 6.49 | 1.66 |
| Cl | 1 | 2.386 | 14.184 | 40.811 | 78.588 | 58 | 2.16 | 0.55 |
| Cl | 1 | 2.443 | 12.998 | 40.535 | 78.445 | 50 | 1.86 | 0.47 |
| Cl | 1 | 3.117 | 13.553 | 40.436 | 78.391 | 47 | 1.76 | 0.44 |
| Cl | 1 | 3.112 | 13.967 | 40.546 | 78.447 | 50 | 1.88 | 0.47 |
| Cl | 1 | 3.156 | 12.792 | 40.258 | 78.301 | 42 | 1.57 | 0.40 |
| Cl | 1 | 3.124 | 13.006 | 40.311 | 78.328 | 44 | 1.63 | 0.41 |
| Cl | 1 | 3.080 | 14.564 | 40.693 | 78.522 | 54 | 2.03 | 0.51 |
| Cl | 1 | 2.428 | 13.195 | 40.523 | 78.439 | 50 | 1.85 | 0.47 |
| Cl | 1 | 3.065 | 15.032 | 40.839 | 78.597 | 59 | 2.19 | 0.55 |
| Cl | 1 | 2.412 | 13.770 | 40.674 | 78.517 | 54 | 2.01 | 0.51 |
| Cl | 1 | 3.098 | 13.791 | 40.499 | 78.423 | 49 | 1.83 | 0.46 |
| Cl | 1 | 3.054 | 15.183 | 40.868 | 78.611 | 60 | 2.22 | 0.56 |
| Cl | 1 | 3.030 | 13.907 | 40.557 | 78.453 | 51 | 1.89 | 0.48 |
| Cl | 1 | 3.152 | 13.638 | 40.454 | 78.401 | 48 | 1.78 | 0.45 |
| Cl | 1 | 2.396 | 13.627 | 40.684 | 78.523 | 55 | 2.02 | 0.51 |
| Cl | 1 | 2.996 | 15.401 | 40.918 | 78.637 | 61 | 2.27 | 0.57 |
| Cl | 1 | 2.085 | 14.449 | 40.899 | 78.638 | 61 | 2.25 | 0.57 |
| Cl | 1 | 2.360 | 13.104 | 40.758 | 78.565 | 57 | 2.10 | 0.54 |
| Cl | 1 | 3.105 | 14.006 | 40.551 | 78.450 | 50 | 1.88 | 0.47 |
| Cl | 1 | 3.152 | 12.568 | 40.213 | 78.279 | 41 | 1.52 | 0.38 |
| Cl | 1 | 3.026 | 16.099 | 41.159 | 78.760 | 68 | 2.53 | 0.64 |
| Cl | 1 | 3.054 | 13.882 | 40.527 | 78.438 | 50 | 1.86 | 0.47 |
| Cl | 1 | 3.093 | 14.541 | 40.716 | 78.534 | 55 | 2.06 | 0.52 |
| Cl | 1 | 2.362 | 13.874 | 40.816 | 78.593 | 59 | 2.16 | 0.55 |
| As | 1 | 2.559 | 13.758 | 40.760 | 78.561 | 120 | 1.01 | 0.26 |
| As | 1 | 2.320 | 13.971 | 40.892 | 78.632 | 129 | 1.08 | 0.27 |
| As | 1 | 2.196 | 14.250 | 40.950 | 78.667 | 133 | 1.11 | 0.28 |
| As | 1 | 2.165 | 12.740 | 40.699 | 78.543 | 118 | 0.98 | 0.25 |
| As | 1 | 2.547 | 13.984 | 40.916 | 78.643 | 130 | 1.09 | 0.28 |
| As | 1 | 2.238 | 13.462 | 40.695 | 78.534 | 117 | 0.98 | 0.25 |
| Ba | 1 | 3.038 | 8.600 | 39.537 | 77.938 | 83 | 0.21 | 0.05 |
| Ba | 1 | 3.093 | 7.968 | 39.414 | 77.876 | 70 | 0.18 | 0.04 |
| Ba | 1 | 3.030 | 7.743 | 39.412 | 77.875 | 70 | 0.18 | 0.04 |
| Ba | 1 | 2.996 | 7.665 | 39.399 | 77.869 | 68 | 0.17 | 0.04 |
| Ba | 1 | 3.070 | 8.007 | 39.413 | 77.875 | 70 | 0.18 | 0.04 |
| Ba | 1 | 3.065 | 8.429 | 39.497 | 77.917 | 79 | 0.20 | 0.05 |
| Ba | 1 | 3.073 | 8.247 | 39.475 | 77.907 | 77 | 0.19 | 0.05 |
| Ba | 1 | 3.026 | 7.646 | 39.399 | 77.868 | 68 | 0.17 | 0.04 |
| Ba | 1 | 3.097 | 8.117 | 39.435 | 77.886 | 72 | 0.18 | 0.05 |
| Ba | 1 | 3.087 | 7.551 | 39.355 | 77.846 | 63 | 0.16 | 0.04 |
| Ba | 1 | 3.166 | 6.817 | 39.228 | 77.782 | 49 | 0.13 | 0.03 |
| Ba | 1 | 3.056 | 8.052 | 39.444 | 77.891 | 73 | 0.19 | 0.05 |

### Limits

As a test, six supercells were drawn from the harmonic phonons' own distribution of displacements, with zero-point motion. This is the rms force that the harmonic constants miss in them, as a share of the whole, at the first of 100, 300 and 600 K where it passes 40%. The test's supercell is smaller than the phonons', and has harmonic constants of its own. A large share need not shift an element's mean frequency much.

| T (K) | All atoms of F3 | Be | Mg | Cl | As | Ba |
| --- | --- | --- | --- | --- | --- | --- |
| 600 | 46% | 31% | 40% | 47% | 38% | 53% |

The motion is harmonic, so the peaks are symmetric. These values have no error bar of their own. In F3 46% of the rms force at 600 K isn't harmonic, so its values at that temperature and above are rough. No separate long-range electric term is added to the phonons, so the splitting of longitudinal from transverse optical modes is missing at Γ and rough near it. The list of Ba–Mg contacts stops at a gap after 3.544 Å. The next, at 3.691 Å, is still a close one, so the count doesn't give the coordination number.

## Optical properties of Ba12Mg7Be2As6Cl24 in polymorph F3

Values are for ordering F3-1 (P1) alone. It stands for 100% of this polymorph's weight at 300 K, which includes any orderings that have no DFT of their own.

#### Set-up

The cell has 51 atoms, and these vectors in Å, which fix the axes x, y and z and all fractional coordinates: a₁ = (7.1223, -0.0104, -0.0009); a₂ = (0.2343, 11.7589, -0.0078); a₃ = (1.7798, 2.3308, 17.3141). The ground state is that of r²SCAN+rVV10 in VASP, at 600 eV on a 3×2×1 mesh, with 396 valence electrons.

```
       N       E                     dE             d eps       ncg     rms          rms(c)
DAV:   1    -0.702601555903E+03   -0.70260E+03   -0.13106E+01  2232   0.108E+01    0.402E+00
DAV:   2    -0.702628316185E+03   -0.26760E-01   -0.98211E-01  3048   0.393E+00    0.300E+00
DAV:   3    -0.702592474140E+03    0.35842E-01   -0.15192E-01  2800   0.126E+00    0.750E-01
DAV:   4    -0.702595794212E+03   -0.33201E-02   -0.55909E-02  2896   0.670E-01    0.360E-01
DAV:   5    -0.702595507093E+03    0.28712E-03   -0.42627E-03  3200   0.255E-01    0.274E-01
DAV:   6    -0.702595029551E+03    0.47754E-03   -0.82271E-04  2632   0.779E-02    0.140E-01
DAV:   7    -0.702594905153E+03    0.12440E-03   -0.12625E-03  2640   0.854E-02    0.758E-02
DAV:   8    -0.702594879637E+03    0.25516E-04   -0.27218E-04  2688   0.497E-02    0.544E-02
DAV:   9    -0.702594874454E+03    0.51837E-05   -0.95635E-05  2104   0.251E-02
   1 F= -.70259487E+03 E0= -.70259487E+03  d E =-.317589E-27
```

Its density was then held while many empty bands were found on other meshes. ε₂ is the sum of the squared dipoles of all the vertical transitions at each energy, broadened by Gaussians of 0.1 eV, since tetrahedra need too much memory in so large a cell. This treats electrons and holes as independent, so it has no excitons, no local fields and no transitions that need a phonon. These are the optical run's main settings.

```
ENCUT = 600
NBANDS = 595
ISMEAR = 0
SIGMA = 0.1
METAGGA = R2SCAN
LUSE_VDW = True
BPARAM = 11.95
CPARAM = 0.0093
ICHARG = 11
LOPTICS = True
OMEGAMAX = 120
NEDOS = 12001
CSHIFT = 1e-06
```

#### Convergence

Both meshes are moved off Γ by half a step, along each axis that has more than one point. A point that lies right on a light band's edge gives that edge too much weight. Here the edge isn't at Γ, so the mesh whose least direct gap is nearer the true one may overshoot, and the other fall short.

On the 3×2×1 mesh VASP's real part begins with the static tensor:

```
  frequency dependent      REAL DIELECTRIC FUNCTION (independent particle, no local field effects) density-density
     E(ev)        X           Y           Z
    0.000000    4.402155    4.357414    3.938006
```

On the 4×3×2 mesh VASP's real part begins with the static tensor:

```
  frequency dependent      REAL DIELECTRIC FUNCTION (independent particle, no local field effects) density-density
     E(ev)        X           Y           Z
    0.000000    4.409162    4.415489    3.933339
```

| Mesh | Distinct points | Bands | Complete to (eV) | Least direct gap (eV) | ε₁(0) along x | Along y | Along z | Mean |
| --- | --- | --- | --- | --- | --- | --- | --- | --- |
| 3×2×1 | 3 | 608 | 18.58 | 2.419 | 4.402 | 4.357 | 3.938 | 4.232 |
| 4×3×2 | 12 | 608 | 18.53 | 2.373 | 4.408 | 4.415 | 3.933 | 4.252 |

A run is complete up to its top band's lowest level, measured from the valence top. VASP rounds the number of bands up to suit its processors, so two meshes can have unlike numbers. The finer mesh is the one used from here on. As a check, the static limit was also summed directly from the dipoles at the mesh's points, as ε = 1 + (8π e²/V) Σ w r²/ΔE, where r² is the squared dipole as a mean over x, y and z, with e² = 14.400 eV Å, V = 1450.25 Å³ and w each point's weight with its spins. That gives 4.252, against 4.253 from VASP. Up to 16 eV, where both runs are complete, this sum is 3.907 on the coarser mesh and 3.927 on the finer. The table shows how this sum and the oscillator strengths build up with the transitions' energy.

| Up to (eV) | ε₁(0) so far | Electrons' worth of strength |
| --- | --- | --- |
| 3 | 1.093 | 0.76 |
| 4 | 1.504 | 6.24 |
| 5 | 1.969 | 16.07 |
| 6 | 2.287 | 26.11 |
| 7 | 2.555 | 38.00 |
| 8 | 2.914 | 59.43 |
| 9 | 3.230 | 83.26 |
| 10 | 3.435 | 102.60 |
| 12 | 3.679 | 133.31 |
| 14 | 3.799 | 154.29 |
| 16 | 3.927 | 184.50 |
| 18 | 4.078 | 230.74 |
| 20 | 4.192 | 273.17 |
| 22 | 4.228 | 289.59 |
| 24 | 4.238 | 295.24 |
| 26 | 4.244 | 299.17 |
| 28 | 4.248 | 301.64 |
| 30 | 4.250 | 303.59 |
| all | 4.252 | 306.70 |

A complete set of bands would give about the cell's 396 electrons, so 89 are missing, all in transitions above 18.53 eV. One electron's strength at the energy ΔE adds (4π e² ħ²/mV)/ΔE² = 0.95 eV²/ΔE² to the static permittivity. So the permittivity here is too low, by at most 89 × 0.95/18.53² = 0.25, and by less as far as those transitions lie higher.

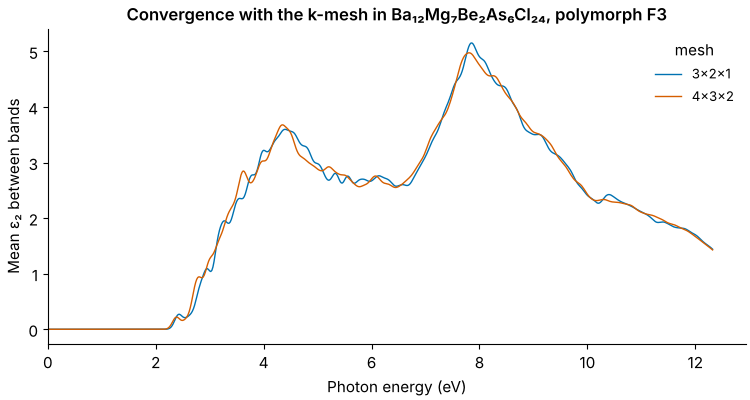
The mean ε₂ of transitions between bands on each k-mesh, as calculated, with no shift and no further smoothing.

#### The gap

The band edges were sought on the finer mesh and in a further run at the held density, at Γ and at the band edges' own points. These are VASP's levels in eV round the gap, where the edges and the least direct gap lie.

```
 k-point     2 :       0.0000    0.0000    0.0000
  band No.  band energies     occupation
    197       3.0831      2.00000
    198       3.4411      2.00000
    199       5.8282      0.00000
    200       5.8807      0.00000
 k-point     3 :       0.5000    0.0000    0.5000
  band No.  band energies     occupation
    197       2.9121      2.00000
    198       3.1899      2.00000
    199       5.5206      0.00000
    200       5.9827      0.00000
```

So r²SCAN+rVV10 has the valence top at Γ and the conduction bottom at (0.5, 0, 0.5), and its gap is 5.5206 − 3.4411 = 2.079 eV. The least direct gap is 2.331 eV, at (0.5, 0, 0.5).

A semilocal functional tends to make gaps too narrow, so the levels were calculated again in the hybrid HSE06. A gap needs fewer k-points than a spectrum does. It was run at 500 eV on a 3×2×1 mesh, with the band edges' own points added at no weight where the mesh lacks them. r²SCAN was run first with the same settings and no rVV10, to give the starting orbitals and a gap to compare with.

```
 k-point     1 :       0.0000    0.0000    0.0000
  band No.  band energies     occupation
    197       3.1117      2.00000
    198       3.4687      2.00000
    199       5.8839      0.00000
    200       5.9761      0.00000
 k-point     5 :       0.5000    0.0000    0.5000
  band No.  band energies     occupation
    197       2.9397      2.00000
    198       3.2192      2.00000
    199       5.5770      0.00000
    200       6.0439      0.00000
```

Its gap is 5.5770 − 3.4687 = 2.108 eV, and its least direct gap among these few points 2.358 eV. The hybrid then took these settings and cycles.

```
ENCUT = 500
NBANDS = 256
GGA = PE
LHFCALC = True
HFSCREEN = 0.20787
PRECFOCK = Fast
```

```
       N       E                     dE             d eps       ncg     rms          rms(c)
DAV:   1    -0.263642214169E+03   -0.26364E+03   -0.16727E+01  3056   0.121E+01    0.690E+00
DAV:   2    -0.263733405343E+03   -0.91191E-01   -0.60255E-01  4032   0.305E+00    0.606E+00
DAV:   3    -0.263717172514E+03    0.16233E-01   -0.32618E-02  3952   0.576E-01    0.462E+00
DAV:   4    -0.263705567201E+03    0.11605E-01   -0.79781E-03  2768   0.200E-01    0.343E+00
DAV:   5    -0.263700512178E+03    0.50550E-02   -0.50043E-03  2528   0.190E-01    0.254E+00
DAV:   6    -0.263698321954E+03    0.21902E-02   -0.24701E-03  2352   0.204E-01    0.188E+00
DAV:   7    -0.263697338148E+03    0.98381E-03   -0.12835E-03  1920   0.182E-01    0.140E+00
DAV:   8    -0.263696897258E+03    0.44089E-03   -0.91008E-04  1760   0.195E-01
   1 F= -.26369690E+03 E0= -.26369690E+03  d E =-.952940E-27
```

These are its levels at every point that was run.

```
 k-point     1 :       0.0000    0.0000    0.0000
  band No.  band energies     occupation
    197       2.8449      2.00000
    198       3.2141      2.00000
    199       5.9808      0.00000
    200       5.9844      0.00000
 k-point     2 :       0.3333    0.0000    0.0000
  band No.  band energies     occupation
    197       2.6212      2.00000
    198       2.9885      2.00000
    199       5.7554      0.00000
    200       6.1060      0.00000
 k-point     3 :       0.0000    0.5000    0.0000
  band No.  band energies     occupation
    197       2.6127      2.00000
    198       2.8590      2.00000
    199       5.9128      0.00000
    200       6.3382      0.00000
 k-point     4 :       0.3333    0.5000    0.0000
  band No.  band energies     occupation
    197       2.5350      2.00000
    198       2.6446      2.00000
    199       5.7387      0.00000
    200       6.0622      0.00000
 k-point     5 :       0.5000    0.0000    0.5000
  band No.  band energies     occupation
    197       2.6582      2.00000
    198       2.9446      2.00000
    199       5.6492      0.00000
    200       6.1130      0.00000
```

The valence top lies at Γ and the conduction bottom at (0.5, 0, 0.5), so the gap is 5.6492 − 3.2141 = 2.435 eV. Among these points the least direct gap is 2.705 eV, at (0.5, 0, 0.5). At the same settings the hybrid thus changes the gap by +0.327 eV. Those settings, with no rVV10, a lower cutoff and fewer points, take the gap from r²SCAN+rVV10's 2.079 to 2.108 eV, which no error bar here covers. Against the gap of the spectrum's own bands, HSE06's lies 2.4351 − 2.0795 = 0.3556 eV higher. Moving all their empty levels up by that puts their least direct gap at 2.331 + 0.356 = 2.69 eV.

For an error bar both were run again on a 2×1×1 mesh. First r²SCAN, then HSE06:

```
 k-point     1 :       0.0000    0.0000    0.0000
  band No.  band energies     occupation
    197       3.1217      2.00000
    198       3.4741      2.00000
    199       5.8905      0.00000
    200       5.9780      0.00000
 k-point     3 :       0.5000    0.0000    0.5000
  band No.  band energies     occupation
    197       2.9485      2.00000
    198       3.2219      2.00000
    199       5.5825      0.00000
    200       6.0462      0.00000
```

```
 k-point     1 :       0.0000    0.0000    0.0000
  band No.  band energies     occupation
    197       2.8436      2.00000
    198       3.1969      2.00000
    199       5.9895      0.00000
    200       5.9939      0.00000
 k-point     3 :       0.5000    0.0000    0.5000
  band No.  band energies     occupation
    197       2.6444      2.00000
    198       2.9176      2.00000
    199       5.6563      0.00000
    200       6.1190      0.00000
```

Here the gaps are 5.5825 − 3.4741 = 2.108 eV and 5.6563 − 3.1969 = 2.459 eV, so the hybrid's change is +0.351 eV. HSE06's gaps on the two meshes differ by |2.4351 − 2.4594| = 0.0243 eV.

Heavy atoms' orbitals make up part of the band edges, so r²SCAN was also run with spinors and spin–orbit coupling, self-consistently on a 2×1×1 mesh with the band edges' own points added. Without the coupling it gave edges that are already printed above. These are the edges with it, where each level holds one electron.

```
 k-point     1 :       0.0000    0.0000    0.0000
  band No.  band energies     occupation
    393       3.1146      1.00000
    394       3.1146      1.00000
    395       3.4903      1.00000
    396       3.4903      1.00000
    397       5.8892      0.00000
    398       5.8892      0.00000
    399       5.9779      0.00000
    400       5.9779      0.00000
 k-point     3 :       0.5000    0.0000    0.5000
  band No.  band energies     occupation
    393       2.9586      1.00000
    394       2.9586      1.00000
    395       3.2275      1.00000
    396       3.2275      1.00000
    397       5.5815      0.00000
    398       5.5815      0.00000
    399       6.0449      0.00000
    400       6.0449      0.00000
```

The gap goes from 5.5825 − 3.4741 = 2.108 eV to 5.5815 − 3.4903 = 2.091 eV, a change of -0.017 eV. Added to HSE06's gap, that gives 2.42 eV. The spectrum below leaves the coupling out.

#### Which transitions are allowed

A transition's oscillator strength along an axis is f = ΔE |r|² / (ħ²/2m), with r the dipole between its two states, read from VASP's file WAVEDER. It is added up over degenerate levels, for one spin. ħ²/2m is 3.810 eV Å². Here and below, physical constants are CODATA's. V1 is the highest filled band and C1 the lowest empty one. Here a transition counts as allowed if f reaches 0.05 along some axis, as forbidden if it stays under 0.001, and as weak in between. These are the lowest at the points of the further run, among those from at most the 11 highest filled bands to at most the 7 lowest empty ones, with r²SCAN+rVV10's own energies.

At (0.125, -0.167, 0.25):

| ΔE (eV) | From | To | r² along x, y, z (Å²) | f along x | f along y | f along z | Kind |
| --- | --- | --- | --- | --- | --- | --- | --- |
| 2.373 | V1 (As p 88%) | C1 (Ba d 25%, Be p 22%, As p 14% and As d 11%) | 0.2410, 0.3846, 0.0027 | 0.1501 | 0.2396 | 0.0017 | allowed |
| 2.724 | V1 (As p 88%) | C2 (Ba d 28%, As s 13% and As p 13%) | 0.1551, 0.7129, 0.0037 | 0.1109 | 0.5097 | 0.0027 | allowed |
| 2.798 | V2 (As p 87%) | C1 (Ba d 25%, Be p 22%, As p 14% and As d 11%) | 0.6967, 0.1967, 0.0038 | 0.5117 | 0.1444 | 0.0027 | allowed |
| 2.816 | V1 (As p 88%) | C3 (Ba d 34% and As s 11%) | 0.1010, 0.2020, 0.0027 | 0.0747 | 0.1493 | 0.0020 | allowed |
| 2.959 | V1 (As p 88%) | C4 (Ba d 52% and Cl p 11%) | 0.0053, 0.0555, 0.0036 | 0.0041 | 0.0431 | 0.0028 | weak |
| 3.001 | V3 (As p 84%) | C1 (Ba d 25%, Be p 22%, As p 14% and As d 11%) | 0.1781, 0.4746, 0.0023 | 0.1403 | 0.3738 | 0.0018 | allowed |
| 3.027 | V1 (As p 88%) | C5 (Ba d 52% and Cl p 16%) | 0.0269, 0.1706, 0.0015 | 0.0214 | 0.1355 | 0.0012 | allowed |
| 3.096 | V1 (As p 88%) | C6 (Ba d 48%) | 0.0622, 0.0271, 0.0042 | 0.0505 | 0.0221 | 0.0034 | allowed |
| 3.119 | V1 (As p 88%) | C7 (Ba d 35%, Mg s 13% and As p 10%) | 0.0317, 0.0093, 0.0029 | 0.0260 | 0.0076 | 0.0024 | weak |
| 3.130 | V4 (As p 81%) | C1 (Ba d 25%, Be p 22%, As p 14% and As d 11%) | 0.1323, 0.1081, 0.0060 | 0.1087 | 0.0888 | 0.0049 | allowed |
| 3.149 | V2 (As p 87%) | C2 (Ba d 28%, As s 13% and As p 13%) | 0.2077, 0.0288, 0.0251 | 0.1716 | 0.0238 | 0.0208 | allowed |
| 3.240 | V2 (As p 87%) | C3 (Ba d 34% and As s 11%) | 0.0071, 0.0643, 0.0052 | 0.0061 | 0.0547 | 0.0044 | allowed |

At Γ:

| ΔE (eV) | From | To | r² along x, y, z (Å²) | f along x | f along y | f along z | Kind |
| --- | --- | --- | --- | --- | --- | --- | --- |
| 2.387 | V1 (As p 89%) | C1 (Ba d 29%, Be p 21%, As p 19% and As d 10%) | 0.0893, 0.0158, 0.0001 | 0.0560 | 0.0099 | 0.0000 | allowed |
| 2.440 | V1 (As p 89%) | C2 (As s 32%, Cl s 17% and Mg s 14%) | 0.8534, 1.6847, 0.0058 | 0.5464 | 1.0787 | 0.0037 | allowed |
| 2.716 | V1 (As p 89%) | C3 (Ba d 42% and As d 11%) | 0.0038, 0.0888, 0.0001 | 0.0027 | 0.0633 | 0.0000 | allowed |
| 2.745 | V2 (As p 87%) | C1 (Ba d 29%, Be p 21%, As p 19% and As d 10%) | 0.0169, 0.0087, 0.0002 | 0.0122 | 0.0062 | 0.0001 | weak |
| 2.798 | V2 (As p 87%) | C2 (As s 32%, Cl s 17% and Mg s 14%) | 1.0398, 0.4479, 0.0171 | 0.7635 | 0.3289 | 0.0126 | allowed |
| 2.898 | V1 (As p 89%) | C4 (Ba d 54%) | 0.0001, 0.0379, 0.0007 | 0.0001 | 0.0289 | 0.0005 | weak |
| 2.934 | V1 (As p 89%) | C5 (Ba d 52% and Cl p 17%) | 0.1303, 0.1408, 0.0017 | 0.1003 | 0.1084 | 0.0013 | allowed |
| 3.000 | V1 (As p 89%) | C6 (Ba d 64% and Cl p 10%) | 0.0241, 0.0521, 0.0075 | 0.0190 | 0.0411 | 0.0059 | weak |
| 3.015 | V3 (As p 84%) | C1 (Ba d 29%, Be p 21%, As p 19% and As d 10%) | 0.0205, 0.2918, 0.0015 | 0.0162 | 0.2310 | 0.0012 | allowed |
| 3.036 | V1 (As p 89%) | C7 (Ba d 49%) | 0.0344, 0.0636, 0.0001 | 0.0274 | 0.0507 | 0.0001 | allowed |
| 3.068 | V3 (As p 84%) | C2 (As s 32%, Cl s 17% and Mg s 14%) | 0.5961, 0.1089, 0.0030 | 0.4799 | 0.0877 | 0.0024 | allowed |
| 3.074 | V2 (As p 87%) | C3 (Ba d 42% and As d 11%) | 0.0798, 0.3543, 0.0367 | 0.0644 | 0.2858 | 0.0296 | allowed |

At (0.5, 0, 0.5):

| ΔE (eV) | From | To | r² along x, y, z (Å²) | f along x | f along y | f along z | Kind |
| --- | --- | --- | --- | --- | --- | --- | --- |
| 2.331 | V1 (As p 87%) | C1 (Be p 25%, Ba d 23%, As p 13% and As d 13%) | 0.0031, 0.1571, 0.0001 | 0.0019 | 0.0961 | 0.0001 | allowed |
| 2.608 | V2 (As p 86%) | C1 (Be p 25%, Ba d 23%, As p 13% and As d 13%) | 0.0015, 0.0551, 0.0015 | 0.0010 | 0.0377 | 0.0010 | weak |
| 2.793 | V1 (As p 87%) | C2 (Ba d 32%, As p 12% and As d 12%) | 0.0035, 0.4732, 0.0137 | 0.0026 | 0.3468 | 0.0100 | allowed |
| 2.869 | V3 (As p 83%) | C1 (Be p 25%, Ba d 23%, As p 13% and As d 13%) | 0.2075, 0.0442, 0.0101 | 0.1563 | 0.0333 | 0.0076 | allowed |
| 2.952 | V4 (As p 83%) | C1 (Be p 25%, Ba d 23%, As p 13% and As d 13%) | 0.4364, 0.1188, 0.0111 | 0.3382 | 0.0921 | 0.0086 | allowed |
| 3.050 | V1 (As p 87%) | C3 (Ba d 24%, As p 15% and As d 13%) | 0.0150, 0.0146, 0.0003 | 0.0120 | 0.0117 | 0.0003 | weak |
| 3.071 | V2 (As p 86%) | C2 (Ba d 32%, As p 12% and As d 12%) | 0.0056, 0.1885, 0.0000 | 0.0045 | 0.1519 | 0.0000 | allowed |
| 3.109 | V5 (As p 83%) | C1 (Be p 25%, Ba d 23%, As p 13% and As d 13%) | 0.6607, 0.1322, 0.0117 | 0.5392 | 0.1079 | 0.0096 | allowed |
| 3.173 | V6 (As p 81%) | C1 (Be p 25%, Ba d 23%, As p 13% and As d 13%) | 0.1561, 0.1380, 0.0347 | 0.1300 | 0.1149 | 0.0289 | allowed |
| 3.219 | V1 (As p 87%) | C4 (Ba d 45% and As p 11%) | 0.0416, 0.4351, 0.0033 | 0.0352 | 0.3676 | 0.0028 | allowed |
| 3.328 | V2 (As p 86%) | C3 (Ba d 24%, As p 15% and As d 13%) | 0.1856, 0.3687, 0.0085 | 0.1621 | 0.3221 | 0.0074 | allowed |
| 3.332 | V3 (As p 83%) | C2 (Ba d 32%, As p 12% and As d 12%) | 0.5947, 0.0344, 0.0109 | 0.5201 | 0.0301 | 0.0095 | allowed |

The lowest transition, at (0.5, 0, 0.5), goes from As p 87% to Be p 25%, Ba d 23%, As p 13% and As d 13%. It is allowed, with f = 0.096 along y.

#### The spectrum

These are rows of VASP's imaginary part, every 0.1 eV and then every 0.5, on the 4×3×2 mesh, from just under the gap, before any shift.

```
  frequency dependent IMAGINARY DIELECTRIC FUNCTION (independent particle, no local field effects) density-density
     E(ev)      X         Y         Z
    2.100000    0.000101    0.000220    0.000002
    2.200000    0.008894    0.020077    0.000172
    2.300000    0.106598    0.250086    0.002204
    2.400000    0.185344    0.454471    0.005237
    2.500000    0.155235    0.315892    0.011400
    2.600000    0.374107    0.391716    0.013509
    2.700000    0.975677    0.962172    0.019996
    2.800000    1.436255    1.374273    0.035697
    2.900000    1.504763    1.390904    0.060770
    3.000000    2.165502    1.535212    0.095050
    3.100000    2.581538    1.508153    0.152937
    3.200000    2.938034    1.903043    0.228060
    3.300000    2.990108    2.643788    0.259806
    3.400000    3.294935    2.947085    0.284032
    3.500000    3.682078    3.296438    0.371540
    3.600000    4.076915    3.878406    0.526407
    3.700000    3.516294    3.946836    0.634808
    3.800000    3.249982    4.037229    0.722557
    3.900000    3.623783    4.187742    0.938486
    4.000000    3.643875    4.044635    1.295955
    4.100000    3.819042    4.035210    1.613013
    4.200000    4.130558    4.209636    2.014912
    4.300000    3.893268    4.406716    2.608426
    4.400000    3.887581    3.960530    3.058277
    4.500000    4.064983    3.487724    3.033513
    4.600000    3.632450    3.288599    2.808777
    4.700000    3.163652    3.190631    2.941150
    4.800000    2.903528    3.057527    3.148720
    4.900000    2.968409    2.930455    3.018881
    5.000000    2.835701    2.842209    2.978985
    5.100000    2.687543    2.842586    3.033463
    5.200000    2.664274    2.767000    3.332267
    5.300000    2.476029    2.632857    3.447196
    5.400000    2.397213    2.493996    3.440719
    5.500000    2.487793    2.378922    3.453603
    5.600000    2.438696    2.263649    3.404227
    5.700000    2.325410    2.073478    3.389877
    5.800000    2.205597    1.976962    3.502971
    5.900000    2.215722    1.999730    3.626359
    6.000000    2.191223    2.063281    3.845631
    6.100000    2.138634    2.114425    3.988183
    6.200000    2.025887    2.039383    3.916701
    6.300000    1.898128    1.964488    3.978746
    6.400000    1.893913    1.931928    3.859769
    6.500000    2.040865    1.987547    3.674801
    6.600000    2.181383    2.096895    3.647253
    6.700000    2.227445    2.286330    3.665298
    6.800000    2.377010    2.450270    3.742729
    6.900000    2.743693    2.618318    3.666669
    7.000000    3.124625    2.863018    3.596880
    7.100000    3.435233    3.250090    3.685200
    7.200000    3.646367    3.464582    3.771032
    7.300000    3.709476    3.634253    3.993513
    7.400000    3.694836    3.885586    4.247486
    7.500000    3.957586    4.233117    4.457853
    7.600000    4.421033    4.650089    4.678565
    7.700000    4.858101    4.936385    4.850465
    7.800000    4.944541    5.081744    4.887517
    7.900000    4.694673    5.062300    4.946083
    8.000000    4.420050    4.997867    4.875225
    8.100000    4.233069    4.914559    4.726270
    8.200000    4.284266    4.791276    4.586190
    8.300000    4.245547    4.753002    4.616227
    8.400000    4.005192    4.600157    4.564211
    8.500000    3.778031    4.457313    4.454938
    8.600000    3.676532    4.377270    4.252659
    8.700000    3.647552    4.157983    3.998622
    8.800000    3.543922    3.974325    3.815726
    8.900000    3.449736    3.913954    3.635381
    9.000000    3.376758    3.753625    3.538571
    9.100000    3.332662    3.679961    3.520805
    9.200000    3.296686    3.647007    3.400057
    9.300000    3.278361    3.532171    3.243373
    9.400000    3.150283    3.342321    3.091162
    9.500000    3.000785    3.155326    2.971348
    9.600000    2.922227    2.999866    2.855932
    9.700000    2.753541    2.866234    2.695312
    9.800000    2.633925    2.782296    2.542490
    9.900000    2.567474    2.687273    2.457741
   10.000000    2.408934    2.485654    2.393438
   10.100000    2.329100    2.358037    2.300318
   10.200000    2.354329    2.357588    2.245951
   10.300000    2.420462    2.370515    2.222819
   10.400000    2.413643    2.353297    2.157118
   10.500000    2.347589    2.387002    2.126155
   10.600000    2.305970    2.371067    2.150250
   10.700000    2.243661    2.307006    2.214959
   10.800000    2.165406    2.269028    2.257834
   10.900000    2.097369    2.155312    2.242545
   11.000000    2.063169    2.048633    2.201107
   11.100000    2.063260    1.993949    2.155363
   11.200000    2.046279    1.997459    2.108173
   11.300000    2.014130    1.981430    2.039307
   11.400000    1.987439    1.908610    2.002028
   11.500000    1.910445    1.855867    1.969285
   11.600000    1.849227    1.843289    1.953993
   11.700000    1.791477    1.817037    1.900314
   11.800000    1.765273    1.787690    1.832137
   11.900000    1.699794    1.744222    1.785875
   12.000000    1.618743    1.669944    1.721212
   12.100000    1.553030    1.575575    1.650010
   12.200000    1.517218    1.479842    1.556307
   12.300000    1.470444    1.408650    1.454280
   12.500000    1.281824    1.254070    1.315832
   13.000000    1.056226    0.980524    1.081011
   13.500000    1.062716    0.971112    1.077541
   14.000000    1.715887    1.342954    1.375235
   14.500000    1.794019    1.674291    1.792163
   15.000000    1.379074    1.468852    1.461166
   15.500000    1.362324    1.377072    1.330744
   16.000000    1.467798    1.463287    1.507572
   16.500000    1.838262    1.750907    1.844060
   17.000000    2.297904    2.062989    2.062098
   17.500000    2.411121    2.052750    2.145974
   18.000000    2.410534    2.222847    2.226785
   18.500000    2.025469    2.215931    2.076854
```

Every transition under 30 eV was moved up by the 0.356 eV that brings the gap to HSE06's, with its dipole kept, and ε₁ was found again. That takes the mean static permittivity from 4.25 to 4.08, with principal values from 3.80 to 4.25.

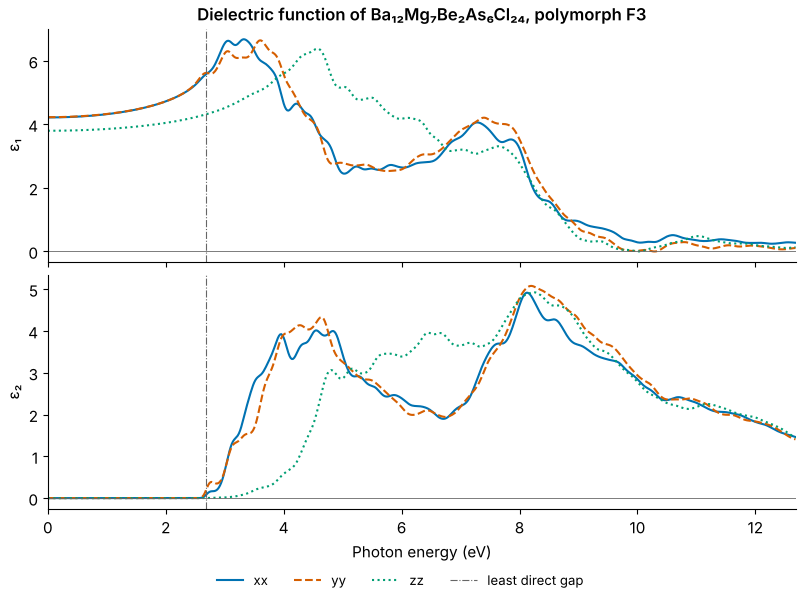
The real (top) and imaginary (bottom) diagonal parts of the dielectric tensor from independent transitions in r²SCAN+rVV10, moved up by 0.36 eV to HSE06's gap, smoothed by 0.05 eV.

The table gives the tensor that results, in the axes above, each value as a mean over 0.02 eV. The complex index is n + ik = √ε, the absorption coefficient is α = 4πk/λ, and the reflectance face on is |(√ε − 1)/(√ε + 1)|². In the table n, k and α are those of the mean of the tensor's diagonal, and R is the mean over its three principal polarisations.

| Energy (eV) | ε₁ xx | ε₁ yy | ε₁ zz | ε₁ xy | ε₁ xz | ε₁ yz | ε₂ xx | ε₂ yy | ε₂ zz | ε₂ xy | ε₂ xz | ε₂ yz | n | k | α (1/µm) | R (%) |
| --- | --- | --- | --- | --- | --- | --- | --- | --- | --- | --- | --- | --- | --- | --- | --- | --- |
| 0.0 | 4.22 | 4.23 | 3.80 | -0.03 | -0.03 | 0.00 | 0.00 | 0.00 | 0.00 | 0.00 | 0.00 | 0.00 | 2.020 | 0.000 | 0.00 | 11.4 |
| 0.5 | 4.24 | 4.25 | 3.81 | -0.03 | -0.03 | 0.00 | 0.00 | 0.00 | 0.00 | 0.00 | 0.00 | 0.00 | 2.025 | 0.000 | 0.00 | 11.5 |
| 1.0 | 4.32 | 4.33 | 3.85 | -0.03 | -0.03 | 0.00 | 0.00 | 0.00 | 0.00 | 0.00 | 0.00 | 0.00 | 2.041 | 0.000 | 0.00 | 11.7 |
| 1.5 | 4.47 | 4.47 | 3.93 | -0.03 | -0.04 | 0.00 | 0.00 | 0.00 | 0.00 | 0.00 | 0.00 | 0.00 | 2.071 | 0.000 | 0.00 | 12.1 |
| 1.7 | 4.55 | 4.55 | 3.97 | -0.03 | -0.04 | 0.00 | 0.00 | 0.00 | 0.00 | 0.00 | 0.00 | 0.00 | 2.088 | 0.000 | 0.00 | 12.4 |
| 1.8 | 4.60 | 4.60 | 3.99 | -0.03 | -0.04 | 0.00 | 0.00 | 0.00 | 0.00 | 0.00 | 0.00 | 0.00 | 2.097 | 0.000 | 0.00 | 12.5 |
| 1.9 | 4.66 | 4.66 | 4.02 | -0.03 | -0.04 | 0.00 | 0.00 | 0.00 | 0.00 | 0.00 | 0.00 | 0.00 | 2.108 | 0.000 | 0.00 | 12.7 |
| 2.0 | 4.72 | 4.72 | 4.05 | -0.04 | -0.05 | 0.00 | 0.00 | 0.00 | 0.00 | 0.00 | 0.00 | 0.00 | 2.121 | 0.000 | 0.00 | 12.9 |
| 2.1 | 4.80 | 4.80 | 4.07 | -0.04 | -0.05 | 0.00 | 0.00 | 0.00 | 0.00 | 0.00 | 0.00 | 0.00 | 2.134 | 0.000 | 0.00 | 13.1 |
| 2.2 | 4.88 | 4.88 | 4.11 | -0.04 | -0.06 | 0.00 | 0.00 | 0.00 | 0.00 | 0.00 | 0.00 | 0.00 | 2.150 | 0.000 | 0.00 | 13.3 |
| 2.3 | 4.97 | 4.98 | 4.14 | -0.03 | -0.06 | -0.01 | 0.00 | 0.00 | 0.00 | 0.00 | 0.00 | 0.00 | 2.168 | 0.000 | 0.00 | 13.6 |
| 2.4 | 5.09 | 5.10 | 4.18 | -0.03 | -0.07 | -0.01 | 0.00 | 0.00 | 0.00 | 0.00 | 0.00 | 0.00 | 2.189 | 0.000 | 0.00 | 13.9 |
| 2.5 | 5.23 | 5.26 | 4.22 | -0.02 | -0.08 | -0.02 | 0.00 | 0.00 | 0.00 | 0.00 | 0.00 | 0.00 | 2.215 | 0.000 | 0.00 | 14.2 |
| 2.6 | 5.44 | 5.53 | 4.27 | 0.03 | -0.09 | -0.03 | 0.00 | 0.00 | 0.00 | 0.00 | 0.00 | 0.00 | 2.254 | 0.000 | 0.00 | 14.8 |
| 2.7 | 5.61 | 5.66 | 4.32 | -0.02 | -0.10 | -0.03 | 0.16 | 0.40 | 0.00 | 0.19 | -0.02 | -0.04 | 2.280 | 0.041 | 1.13 | 15.2 |
| 2.8 | 5.74 | 5.55 | 4.38 | -0.23 | -0.10 | -0.01 | 0.16 | 0.38 | 0.01 | 0.13 | -0.02 | -0.04 | 2.286 | 0.040 | 1.14 | 15.3 |
| 2.9 | 6.14 | 5.85 | 4.44 | -0.16 | -0.13 | -0.01 | 0.21 | 0.33 | 0.01 | -0.02 | -0.03 | -0.03 | 2.341 | 0.039 | 1.16 | 16.0 |
| 3.0 | 6.61 | 6.30 | 4.51 | -0.13 | -0.15 | -0.02 | 0.60 | 0.60 | 0.01 | 0.12 | -0.04 | -0.03 | 2.411 | 0.084 | 2.57 | 17.0 |
| 3.1 | 6.63 | 6.28 | 4.60 | -0.34 | -0.17 | -0.02 | 1.29 | 1.25 | 0.03 | 0.06 | -0.09 | -0.07 | 2.422 | 0.177 | 5.55 | 17.4 |
| 3.2 | 6.42 | 6.05 | 4.69 | -0.24 | -0.18 | 0.01 | 1.43 | 1.32 | 0.04 | -0.02 | -0.13 | -0.08 | 2.399 | 0.194 | 6.28 | 17.2 |
| 3.3 | 6.75 | 6.13 | 4.79 | -0.46 | -0.15 | 0.03 | 1.78 | 1.48 | 0.08 | 0.06 | -0.23 | -0.10 | 2.437 | 0.228 | 7.64 | 17.8 |
| 3.4 | 6.61 | 6.08 | 4.89 | -0.65 | -0.05 | 0.11 | 2.33 | 1.54 | 0.12 | -0.31 | -0.22 | -0.07 | 2.436 | 0.273 | 9.39 | 18.0 |
| 3.5 | 6.34 | 6.41 | 4.99 | -0.42 | -0.05 | 0.09 | 2.83 | 1.61 | 0.19 | -0.65 | -0.20 | 0.02 | 2.452 | 0.315 | 11.17 | 18.5 |
| 3.6 | 5.98 | 6.73 | 5.06 | -0.09 | -0.03 | 0.03 | 2.91 | 2.21 | 0.24 | -0.69 | -0.21 | 0.00 | 2.460 | 0.363 | 13.25 | 18.9 |
| 3.7 | 5.92 | 6.45 | 5.16 | 0.02 | -0.02 | 0.04 | 3.14 | 2.83 | 0.27 | -0.54 | -0.22 | -0.04 | 2.454 | 0.424 | 15.90 | 19.3 |
| 3.8 | 5.71 | 6.27 | 5.32 | 0.00 | 0.03 | 0.06 | 3.42 | 3.06 | 0.31 | -0.61 | -0.23 | -0.05 | 2.445 | 0.463 | 17.83 | 19.5 |
| 3.9 | 5.42 | 6.15 | 5.50 | 0.23 | 0.04 | 0.13 | 3.87 | 3.59 | 0.44 | -0.79 | -0.20 | -0.05 | 2.445 | 0.538 | 21.28 | 20.3 |
| 4.0 | 4.57 | 5.53 | 5.60 | 0.60 | 0.06 | 0.15 | 3.94 | 3.97 | 0.59 | -0.71 | -0.25 | 0.07 | 2.365 | 0.599 | 24.29 | 20.1 |
| 4.1 | 4.39 | 5.18 | 5.71 | 0.90 | 0.11 | 0.05 | 3.30 | 3.94 | 0.68 | -0.37 | -0.20 | 0.08 | 2.327 | 0.568 | 23.58 | 19.3 |
| 4.2 | 4.72 | 4.88 | 5.93 | 0.79 | 0.09 | 0.08 | 3.37 | 4.10 | 0.79 | 0.07 | -0.19 | 0.03 | 2.350 | 0.585 | 24.92 | 19.6 |
| 4.3 | 4.51 | 4.47 | 6.17 | 0.58 | 0.08 | 0.09 | 3.72 | 4.17 | 1.10 | 0.21 | -0.20 | 0.08 | 2.337 | 0.641 | 27.95 | 20.1 |
| 4.4 | 4.33 | 4.20 | 6.23 | 0.45 | 0.09 | 0.10 | 3.67 | 4.00 | 1.45 | 0.27 | -0.32 | 0.09 | 2.313 | 0.658 | 29.33 | 19.8 |
| 4.5 | 4.19 | 4.09 | 6.32 | 0.31 | 0.35 | 0.07 | 4.02 | 4.08 | 1.72 | 0.32 | -0.36 | 0.21 | 2.317 | 0.706 | 32.22 | 20.4 |
| 4.6 | 3.66 | 3.81 | 6.43 | 0.19 | 0.43 | -0.09 | 3.98 | 4.33 | 2.25 | 0.26 | -0.12 | 0.25 | 2.286 | 0.770 | 35.90 | 20.7 |
| 4.7 | 3.52 | 3.06 | 6.13 | 0.17 | 0.39 | -0.24 | 3.86 | 4.30 | 2.87 | 0.22 | -0.01 | 0.08 | 2.219 | 0.829 | 39.48 | 20.6 |
| 4.8 | 3.33 | 2.71 | 5.54 | 0.21 | 0.31 | -0.11 | 4.00 | 3.71 | 3.12 | 0.18 | 0.10 | -0.08 | 2.138 | 0.843 | 41.03 | 19.7 |
| 4.9 | 2.71 | 2.78 | 5.14 | 0.24 | 0.18 | -0.05 | 3.96 | 3.37 | 2.94 | 0.27 | 0.06 | 0.01 | 2.058 | 0.832 | 41.32 | 18.7 |
| 5.0 | 2.41 | 2.79 | 5.19 | 0.19 | 0.22 | -0.08 | 3.41 | 3.26 | 2.81 | 0.39 | -0.01 | -0.04 | 2.019 | 0.783 | 39.67 | 17.7 |
| 5.1 | 2.49 | 2.72 | 5.14 | -0.01 | 0.29 | -0.05 | 3.01 | 3.14 | 3.07 | 0.42 | 0.01 | -0.03 | 2.009 | 0.765 | 39.55 | 17.1 |
| 5.2 | 2.69 | 2.70 | 4.82 | -0.06 | 0.30 | -0.06 | 2.88 | 2.99 | 3.11 | 0.33 | 0.12 | -0.06 | 1.992 | 0.751 | 39.59 | 16.6 |
| 5.3 | 2.63 | 2.71 | 4.76 | -0.13 | 0.23 | -0.03 | 2.94 | 2.87 | 2.96 | 0.36 | 0.13 | -0.09 | 1.978 | 0.739 | 39.72 | 16.3 |
| 5.4 | 2.57 | 2.75 | 4.80 | -0.29 | 0.27 | 0.03 | 2.74 | 2.83 | 3.00 | 0.26 | 0.18 | -0.09 | 1.973 | 0.724 | 39.63 | 16.1 |
| 5.5 | 2.63 | 2.66 | 4.88 | -0.30 | 0.19 | 0.05 | 2.69 | 2.83 | 3.14 | 0.06 | 0.25 | -0.03 | 1.980 | 0.729 | 40.66 | 16.1 |
| 5.6 | 2.54 | 2.57 | 4.70 | -0.16 | 0.17 | 0.01 | 2.60 | 2.71 | 3.42 | -0.02 | 0.27 | -0.02 | 1.955 | 0.744 | 42.22 | 15.8 |
| 5.7 | 2.62 | 2.53 | 4.47 | -0.10 | 0.06 | 0.03 | 2.42 | 2.58 | 3.45 | 0.06 | 0.33 | -0.07 | 1.934 | 0.729 | 42.13 | 15.3 |
| 5.8 | 2.74 | 2.53 | 4.32 | -0.19 | -0.02 | 0.10 | 2.44 | 2.44 | 3.46 | 0.04 | 0.25 | -0.02 | 1.928 | 0.721 | 42.37 | 15.1 |
| 5.9 | 2.68 | 2.55 | 4.19 | -0.16 | -0.03 | 0.07 | 2.48 | 2.33 | 3.44 | -0.03 | 0.20 | 0.07 | 1.912 | 0.719 | 42.99 | 14.9 |
| 6.0 | 2.64 | 2.56 | 4.17 | -0.14 | -0.03 | -0.02 | 2.40 | 2.18 | 3.37 | -0.04 | 0.19 | 0.09 | 1.900 | 0.697 | 42.39 | 14.4 |
| 6.1 | 2.64 | 2.70 | 4.21 | -0.13 | -0.08 | -0.09 | 2.27 | 2.01 | 3.44 | -0.12 | 0.17 | 0.02 | 1.908 | 0.674 | 41.66 | 14.1 |
| 6.2 | 2.75 | 2.89 | 4.18 | 0.00 | -0.09 | -0.07 | 2.20 | 1.99 | 3.57 | -0.13 | 0.09 | -0.05 | 1.929 | 0.670 | 42.12 | 14.3 |
| 6.3 | 2.79 | 3.02 | 4.14 | 0.01 | 0.01 | -0.05 | 2.20 | 2.02 | 3.70 | -0.01 | 0.06 | -0.09 | 1.944 | 0.680 | 43.39 | 14.6 |
| 6.4 | 2.81 | 3.07 | 3.96 | -0.04 | 0.04 | 0.02 | 2.17 | 2.11 | 3.96 | -0.03 | 0.17 | -0.14 | 1.943 | 0.707 | 45.86 | 14.9 |
| 6.5 | 2.81 | 3.04 | 3.64 | -0.04 | -0.04 | 0.10 | 2.10 | 2.08 | 3.94 | -0.04 | 0.20 | -0.08 | 1.915 | 0.707 | 46.59 | 14.7 |
| 6.6 | 2.90 | 3.12 | 3.56 | -0.02 | -0.10 | 0.08 | 1.96 | 2.00 | 3.92 | -0.06 | 0.21 | -0.05 | 1.914 | 0.686 | 45.90 | 14.5 |
| 6.7 | 3.12 | 3.25 | 3.31 | -0.01 | -0.19 | 0.11 | 1.88 | 1.94 | 3.97 | -0.06 | 0.16 | -0.03 | 1.919 | 0.676 | 45.93 | 14.6 |
| 6.8 | 3.37 | 3.45 | 3.14 | 0.01 | -0.17 | 0.09 | 1.94 | 1.95 | 3.76 | -0.09 | 0.05 | 0.03 | 1.938 | 0.658 | 45.38 | 14.7 |
| 6.9 | 3.52 | 3.64 | 3.18 | 0.10 | -0.12 | 0.03 | 2.11 | 2.02 | 3.65 | -0.07 | 0.05 | 0.01 | 1.969 | 0.659 | 46.08 | 15.1 |
| 7.0 | 3.59 | 3.82 | 3.20 | 0.11 | -0.15 | 0.06 | 2.20 | 2.18 | 3.64 | 0.03 | 0.07 | -0.03 | 1.997 | 0.670 | 47.57 | 15.6 |
| 7.1 | 3.77 | 3.91 | 3.20 | 0.05 | -0.19 | 0.10 | 2.27 | 2.36 | 3.70 | 0.09 | 0.00 | 0.01 | 2.025 | 0.686 | 49.34 | 16.1 |
| 7.2 | 4.02 | 4.01 | 3.09 | -0.03 | -0.14 | 0.06 | 2.53 | 2.52 | 3.73 | 0.08 | -0.07 | 0.06 | 2.052 | 0.713 | 52.02 | 16.8 |
| 7.3 | 4.08 | 4.13 | 3.07 | -0.06 | -0.07 | 0.01 | 2.93 | 2.70 | 3.61 | 0.01 | -0.08 | 0.05 | 2.076 | 0.742 | 54.90 | 17.3 |
| 7.4 | 3.98 | 4.24 | 3.17 | -0.01 | -0.04 | -0.01 | 3.27 | 3.04 | 3.64 | -0.03 | -0.04 | 0.01 | 2.102 | 0.789 | 59.19 | 18.1 |
| 7.5 | 3.80 | 4.12 | 3.21 | 0.01 | -0.06 | 0.00 | 3.54 | 3.36 | 3.71 | 0.01 | -0.01 | -0.04 | 2.103 | 0.841 | 63.95 | 18.7 |
| 7.6 | 3.56 | 4.03 | 3.31 | -0.02 | -0.09 | 0.05 | 3.71 | 3.53 | 3.86 | 0.01 | -0.05 | -0.06 | 2.100 | 0.881 | 67.85 | 19.2 |
| 7.7 | 3.40 | 4.02 | 3.30 | -0.01 | -0.06 | 0.07 | 3.68 | 3.72 | 4.10 | -0.01 | -0.10 | -0.03 | 2.100 | 0.914 | 71.30 | 19.6 |
| 7.8 | 3.52 | 4.00 | 3.20 | 0.00 | 0.03 | 0.06 | 3.78 | 4.03 | 4.34 | -0.01 | -0.10 | -0.04 | 2.118 | 0.956 | 75.58 | 20.4 |
| 7.9 | 3.53 | 3.88 | 3.03 | 0.04 | 0.06 | 0.10 | 4.15 | 4.43 | 4.56 | 0.00 | -0.02 | -0.10 | 2.130 | 1.028 | 82.33 | 21.6 |
| 8.0 | 3.28 | 3.54 | 2.79 | 0.02 | 0.02 | 0.23 | 4.63 | 4.80 | 4.79 | 0.05 | 0.01 | -0.04 | 2.112 | 1.122 | 91.00 | 22.9 |
| 8.1 | 2.70 | 3.12 | 2.45 | 0.01 | 0.00 | 0.18 | 4.96 | 5.01 | 4.86 | 0.05 | 0.02 | 0.12 | 2.052 | 1.205 | 98.91 | 23.8 |
| 8.2 | 2.08 | 2.66 | 2.19 | -0.03 | -0.02 | 0.07 | 4.85 | 5.10 | 4.93 | 0.11 | -0.01 | 0.08 | 1.973 | 1.258 | 104.53 | 24.3 |
| 8.3 | 1.73 | 2.28 | 1.85 | -0.13 | 0.01 | 0.10 | 4.56 | 5.02 | 4.92 | 0.06 | -0.02 | 0.03 | 1.893 | 1.276 | 107.36 | 24.3 |
| 8.4 | 1.60 | 2.00 | 1.57 | -0.13 | 0.03 | 0.15 | 4.30 | 4.97 | 4.82 | -0.05 | 0.00 | 0.05 | 1.834 | 1.280 | 108.98 | 24.2 |
| 8.5 | 1.60 | 1.73 | 1.38 | -0.04 | 0.01 | 0.17 | 4.24 | 4.86 | 4.64 | -0.09 | 0.04 | 0.08 | 1.790 | 1.279 | 110.15 | 24.0 |
| 8.6 | 1.39 | 1.53 | 1.32 | -0.01 | -0.02 | 0.19 | 4.30 | 4.78 | 4.60 | -0.03 | 0.02 | 0.16 | 1.759 | 1.297 | 113.04 | 24.3 |
| 8.7 | 1.09 | 1.26 | 1.08 | -0.02 | -0.02 | 0.12 | 4.15 | 4.70 | 4.61 | -0.04 | 0.00 | 0.23 | 1.699 | 1.321 | 116.47 | 24.7 |
| 8.8 | 0.96 | 1.07 | 0.84 | 0.00 | -0.01 | 0.04 | 3.89 | 4.51 | 4.52 | -0.03 | 0.00 | 0.24 | 1.638 | 1.315 | 117.25 | 24.5 |
| 8.9 | 0.97 | 0.94 | 0.61 | -0.02 | -0.01 | 0.02 | 3.71 | 4.43 | 4.37 | -0.03 | 0.00 | 0.21 | 1.596 | 1.307 | 117.89 | 24.4 |
| 9.0 | 0.96 | 0.71 | 0.41 | 0.01 | 0.01 | -0.02 | 3.67 | 4.30 | 4.15 | -0.05 | 0.00 | 0.24 | 1.548 | 1.305 | 119.03 | 24.4 |
| 9.1 | 0.86 | 0.60 | 0.34 | 0.04 | 0.03 | -0.10 | 3.62 | 4.05 | 3.90 | 0.00 | 0.02 | 0.22 | 1.501 | 1.285 | 118.52 | 24.0 |
| 9.2 | 0.79 | 0.59 | 0.30 | 0.01 | 0.01 | -0.13 | 3.50 | 3.96 | 3.74 | 0.03 | 0.05 | 0.16 | 1.472 | 1.268 | 118.20 | 23.7 |
| 9.3 | 0.76 | 0.46 | 0.31 | -0.04 | -0.01 | -0.14 | 3.41 | 3.83 | 3.57 | 0.04 | 0.06 | 0.11 | 1.440 | 1.251 | 117.91 | 23.4 |
| 9.4 | 0.73 | 0.45 | 0.33 | -0.09 | -0.03 | -0.13 | 3.35 | 3.71 | 3.53 | 0.00 | 0.08 | 0.05 | 1.426 | 1.238 | 117.96 | 23.1 |
| 9.5 | 0.67 | 0.39 | 0.21 | -0.08 | -0.09 | -0.08 | 3.32 | 3.68 | 3.48 | -0.05 | 0.06 | 0.03 | 1.404 | 1.244 | 119.77 | 23.4 |
| 9.6 | 0.61 | 0.23 | 0.10 | -0.06 | -0.10 | -0.07 | 3.29 | 3.61 | 3.33 | -0.10 | 0.01 | 0.04 | 1.367 | 1.247 | 121.34 | 23.7 |
| 9.7 | 0.46 | 0.09 | 0.05 | 0.02 | -0.07 | -0.05 | 3.24 | 3.45 | 3.18 | -0.12 | -0.02 | 0.02 | 1.323 | 1.244 | 122.26 | 23.8 |
| 9.8 | 0.36 | 0.03 | 0.05 | 0.07 | -0.06 | -0.03 | 3.07 | 3.25 | 3.03 | -0.06 | -0.02 | 0.04 | 1.278 | 1.219 | 121.12 | 23.5 |
| 9.9 | 0.35 | 0.01 | 0.03 | 0.04 | -0.05 | -0.05 | 2.97 | 3.09 | 2.93 | -0.02 | -0.02 | 0.05 | 1.250 | 1.198 | 120.20 | 23.1 |
| 10.0 | 0.27 | 0.01 | -0.01 | 0.03 | -0.06 | -0.06 | 2.85 | 2.93 | 2.79 | -0.03 | -0.02 | 0.03 | 1.214 | 1.176 | 119.23 | 22.8 |
| 10.1 | 0.28 | 0.05 | 0.01 | 0.05 | -0.05 | -0.03 | 2.69 | 2.82 | 2.62 | -0.01 | -0.06 | 0.02 | 1.188 | 1.140 | 116.69 | 22.0 |
| 10.2 | 0.31 | 0.03 | 0.08 | 0.02 | 0.00 | -0.01 | 2.61 | 2.76 | 2.50 | 0.01 | -0.04 | 0.04 | 1.177 | 1.115 | 115.30 | 21.3 |
| 10.3 | 0.28 | -0.02 | 0.13 | 0.00 | -0.01 | -0.01 | 2.50 | 2.60 | 2.43 | 0.00 | -0.02 | 0.07 | 1.149 | 1.093 | 114.07 | 20.9 |
| 10.4 | 0.36 | 0.06 | 0.15 | -0.01 | -0.01 | -0.03 | 2.35 | 2.41 | 2.36 | -0.01 | -0.03 | 0.08 | 1.134 | 1.047 | 110.36 | 19.7 |
| 10.5 | 0.47 | 0.19 | 0.21 | 0.00 | 0.00 | -0.04 | 2.34 | 2.35 | 2.27 | -0.04 | -0.01 | 0.10 | 1.146 | 1.011 | 107.58 | 18.6 |
| 10.6 | 0.52 | 0.26 | 0.28 | 0.04 | -0.02 | -0.08 | 2.38 | 2.36 | 2.23 | -0.03 | 0.00 | 0.11 | 1.163 | 1.000 | 107.47 | 18.1 |
| 10.7 | 0.47 | 0.27 | 0.30 | 0.02 | -0.03 | -0.13 | 2.43 | 2.36 | 2.20 | -0.01 | -0.03 | 0.09 | 1.162 | 1.002 | 108.61 | 18.2 |
| 10.8 | 0.40 | 0.30 | 0.36 | 0.02 | -0.02 | -0.15 | 2.38 | 2.36 | 2.14 | -0.02 | -0.01 | 0.03 | 1.156 | 0.992 | 108.61 | 17.9 |
| 10.9 | 0.38 | 0.25 | 0.44 | 0.04 | -0.04 | -0.12 | 2.33 | 2.40 | 2.13 | -0.02 | -0.01 | 0.00 | 1.155 | 0.989 | 109.24 | 17.8 |
| 11.0 | 0.35 | 0.18 | 0.48 | 0.06 | -0.04 | -0.12 | 2.29 | 2.34 | 2.18 | 0.00 | -0.04 | 0.01 | 1.147 | 0.989 | 110.23 | 17.9 |
| 11.1 | 0.32 | 0.16 | 0.47 | 0.03 | -0.02 | -0.13 | 2.21 | 2.29 | 2.24 | 0.03 | -0.06 | -0.03 | 1.137 | 0.988 | 111.11 | 18.0 |
| 11.2 | 0.32 | 0.09 | 0.40 | 0.00 | 0.00 | -0.10 | 2.13 | 2.23 | 2.26 | 0.03 | -0.05 | -0.06 | 1.118 | 0.988 | 112.15 | 18.2 |
| 11.3 | 0.36 | 0.09 | 0.34 | -0.02 | 0.01 | -0.07 | 2.08 | 2.10 | 2.23 | 0.01 | -0.04 | -0.07 | 1.097 | 0.972 | 111.28 | 17.9 |
| 11.4 | 0.38 | 0.14 | 0.30 | 0.00 | 0.02 | -0.04 | 2.06 | 2.02 | 2.18 | -0.02 | -0.03 | -0.08 | 1.091 | 0.957 | 110.59 | 17.5 |
| 11.5 | 0.37 | 0.19 | 0.27 | 0.03 | 0.00 | 0.00 | 2.06 | 1.99 | 2.14 | -0.01 | -0.02 | -0.06 | 1.086 | 0.949 | 110.67 | 17.3 |
| 11.6 | 0.34 | 0.19 | 0.24 | 0.03 | 0.01 | 0.01 | 2.03 | 2.00 | 2.08 | 0.01 | -0.03 | -0.02 | 1.074 | 0.947 | 111.39 | 17.4 |
| 11.7 | 0.32 | 0.15 | 0.25 | 0.02 | 0.02 | -0.01 | 2.00 | 1.95 | 2.02 | 0.02 | -0.02 | 0.00 | 1.059 | 0.940 | 111.45 | 17.3 |
| 11.8 | 0.27 | 0.15 | 0.24 | 0.00 | 0.02 | -0.02 | 1.96 | 1.88 | 1.99 | 0.02 | 0.00 | -0.01 | 1.043 | 0.930 | 111.21 | 17.2 |
| 11.9 | 0.26 | 0.18 | 0.24 | 0.01 | 0.00 | -0.01 | 1.88 | 1.85 | 1.96 | 0.01 | -0.02 | -0.02 | 1.035 | 0.917 | 110.63 | 16.9 |
| 12.0 | 0.26 | 0.17 | 0.20 | 0.00 | 0.02 | 0.00 | 1.82 | 1.84 | 1.94 | 0.02 | -0.03 | 0.00 | 1.022 | 0.913 | 111.02 | 16.9 |
| 12.1 | 0.27 | 0.15 | 0.16 | -0.01 | 0.03 | -0.01 | 1.78 | 1.80 | 1.87 | 0.01 | -0.01 | 0.02 | 1.006 | 0.903 | 110.76 | 16.9 |
| 12.2 | 0.25 | 0.13 | 0.16 | 0.00 | 0.02 | -0.02 | 1.74 | 1.77 | 1.81 | 0.01 | 0.00 | 0.02 | 0.990 | 0.896 | 110.78 | 16.9 |
| 12.3 | 0.24 | 0.09 | 0.14 | -0.01 | 0.01 | -0.03 | 1.66 | 1.71 | 1.76 | 0.01 | 0.01 | 0.00 | 0.967 | 0.884 | 110.16 | 16.8 |
| 12.4 | 0.25 | 0.06 | 0.12 | -0.02 | 0.00 | -0.02 | 1.59 | 1.63 | 1.69 | 0.01 | 0.01 | -0.01 | 0.946 | 0.865 | 108.73 | 16.6 |
| 12.5 | 0.28 | 0.06 | 0.10 | -0.02 | 0.00 | -0.01 | 1.54 | 1.53 | 1.61 | 0.00 | 0.00 | 0.01 | 0.926 | 0.842 | 106.73 | 16.2 |
| 12.6 | 0.28 | 0.09 | 0.11 | -0.01 | 0.00 | -0.02 | 1.50 | 1.45 | 1.51 | -0.01 | 0.00 | 0.01 | 0.910 | 0.817 | 104.33 | 15.7 |
| 13.0 | 0.41 | 0.23 | 0.29 | -0.01 | -0.02 | -0.04 | 1.20 | 1.15 | 1.24 | -0.01 | 0.00 | -0.01 | 0.879 | 0.679 | 89.52 | 12.0 |
| 13.5 | 0.78 | 0.61 | 0.62 | 0.00 | 0.00 | -0.03 | 1.08 | 0.95 | 1.06 | -0.02 | -0.02 | -0.03 | 0.975 | 0.528 | 72.27 | 6.7 |
| 14.0 | 1.26 | 1.01 | 0.97 | 0.04 | 0.00 | -0.02 | 1.19 | 1.00 | 1.10 | -0.01 | -0.02 | -0.01 | 1.144 | 0.479 | 68.02 | 5.3 |
| 14.5 | 1.08 | 1.22 | 1.22 | 0.03 | 0.03 | -0.02 | 1.80 | 1.57 | 1.53 | 0.03 | -0.01 | -0.02 | 1.262 | 0.647 | 95.08 | 8.8 |
| 15.0 | 0.62 | 0.79 | 0.67 | 0.03 | 0.00 | -0.04 | 1.75 | 1.59 | 1.69 | -0.01 | 0.01 | 0.00 | 1.120 | 0.749 | 113.80 | 11.4 |
| 15.5 | 0.75 | 0.78 | 0.67 | 0.00 | -0.03 | -0.05 | 1.34 | 1.45 | 1.37 | 0.00 | 0.02 | 0.01 | 1.074 | 0.645 | 101.35 | 9.0 |
| 16.0 | 0.93 | 0.89 | 0.92 | -0.01 | -0.01 | -0.04 | 1.37 | 1.39 | 1.35 | -0.03 | -0.02 | -0.03 | 1.131 | 0.606 | 98.22 | 7.8 |
| 16.5 | 1.21 | 1.07 | 1.08 | 0.04 | -0.02 | -0.02 | 1.60 | 1.58 | 1.63 | -0.05 | -0.02 | -0.02 | 1.240 | 0.647 | 108.14 | 8.8 |
| 17.0 | 1.18 | 1.00 | 0.98 | 0.00 | -0.01 | -0.03 | 1.94 | 1.75 | 1.87 | 0.05 | -0.03 | -0.03 | 1.262 | 0.735 | 126.67 | 10.8 |
| 17.5 | 0.82 | 0.84 | 0.79 | -0.04 | 0.02 | -0.01 | 2.49 | 2.25 | 2.15 | 0.02 | -0.11 | -0.12 | 1.275 | 0.901 | 159.88 | 14.8 |
| 18.0 | 0.28 | 0.55 | 0.37 | -0.04 | 0.13 | 0.04 | 2.36 | 2.08 | 2.15 | -0.02 | -0.05 | -0.01 | 1.147 | 0.957 | 174.58 | 17.0 |
| 18.5 | -0.17 | 0.18 | 0.01 | 0.01 | 0.08 | 0.10 | 2.54 | 2.33 | 2.29 | 0.04 | 0.04 | -0.03 | 1.093 | 1.092 | 204.67 | 21.6 |

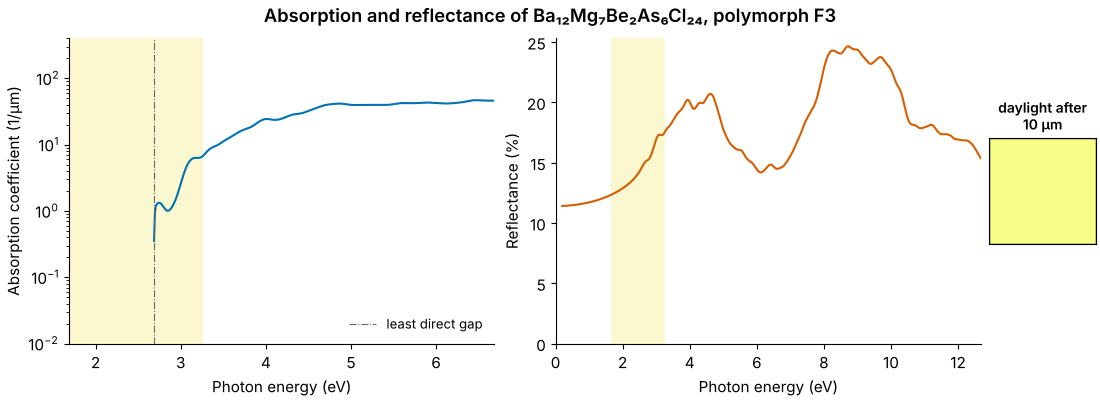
The absorption coefficient of the mean permittivity (left), and the reflectance face on as a mean over polarisations, smoothed by 0.05 eV (middle), moved up by 0.36 eV to HSE06's gap. Yellow marks the visible range. The square is the colour of daylight after 10 µm of the crystal, with no loss to reflection.

Daylight that has passed 10 µm of the crystal has the CIELAB coordinates L* 100, a* -23, b* 58, which is yellow-green. With no shift it has L* 88, a* 14, b* 145, which is yellow. Daylight and the eye are the CIE's standards, D65 and the observer of 1931.

These are the most prominent peaks of the mean ε₂ between bands below 13 eV, after smoothing by 0.1 eV. The shares are those of the transitions within 0.25 eV of each, by the shells on which they start and end.

| Energy (eV) | ε₂ | Largest shares |
| --- | --- | --- |
| 4.72 | 3.59 | As p → Ba d 42% |
| 8.18 | 4.90 | Cl p → Ba d 45% |

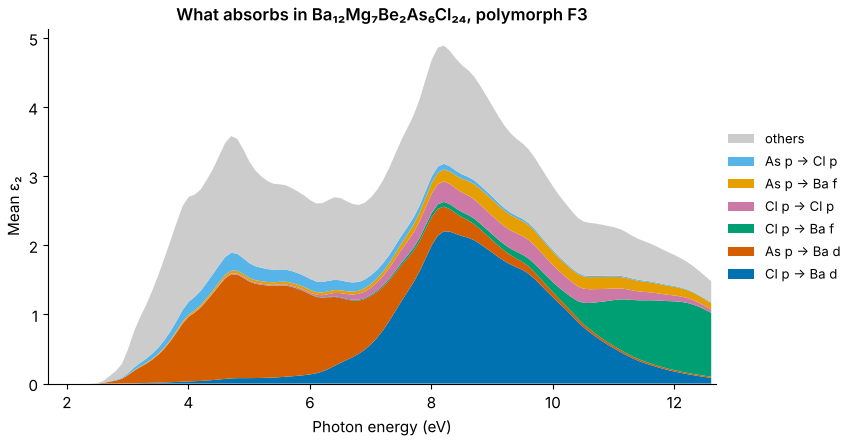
The mean ε₂, moved up by 0.36 eV to HSE06's gap, smoothed by 0.1 eV and split by the shells on which its transitions start and end. The shares are those at the coarser mesh's points, by the states' weights in the atoms' spheres.

#### Energy loss and films

A fast electron loses energy in proportion to −Im(1/ε), which peaks at a plasmon, where ε₁ passes through zero. A peak at which ε₁ stays far from zero comes from transitions between bands, and the main plasmon can lie above the range shown. Local fields, which are left out, move such peaks, and transitions above 30 eV count here only by their static part.

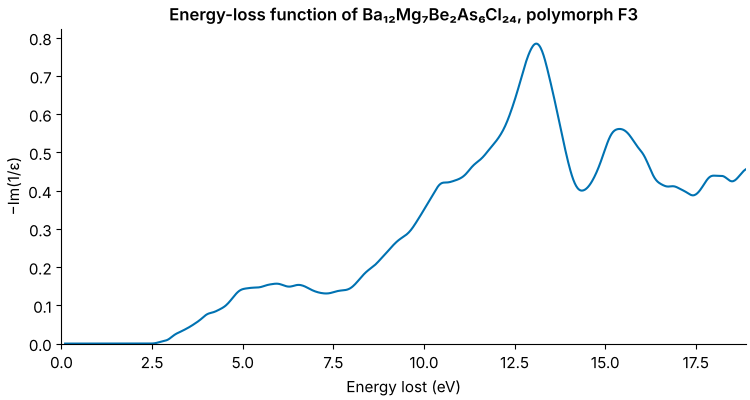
The loss function of the mean permittivity, as fast electrons would see it at small angles, moved up by 0.36 eV to HSE06's gap, smoothed by 0.1 eV.

| Peak (eV) | −Im(1/ε) | ε₁ there | ε₂ there |
| --- | --- | --- | --- |
| 13.10 | 0.78 | 0.38 | 1.13 |
| 15.40 | 0.56 | 0.71 | 1.43 |

A free-standing film of thickness d passes the share |(1 − r²) e^(iδ) / (1 − r² e^(2iδ))|² of the light, with r = (√ε − 1)/(√ε + 1) and δ = 2π √ε d/λ. The table gives it in %, for the mean permittivity.

| Wavelength (nm) | 50 nm | 200 nm | 1000 nm |
| --- | --- | --- | --- |
| 193 | 8.2 | 0.0 | 0.0 |
| 248 | 11.4 | 0.0 | 0.0 |
| 355 | 37.6 | 7.6 | 0.0 |
| 405 | 44.6 | 24.7 | 0.8 |
| 486 | 56.1 | 84.1 | 79.9 |
| 589 | 63.6 | 59.6 | 74.3 |
| 656 | 67.7 | 71.1 | 61.4 |
| 1064 | 83.5 | 79.0 | 89.1 |
| 1550 | 91.3 | 62.9 | 66.3 |
| 2500 | 96.4 | 70.2 | 66.4 |

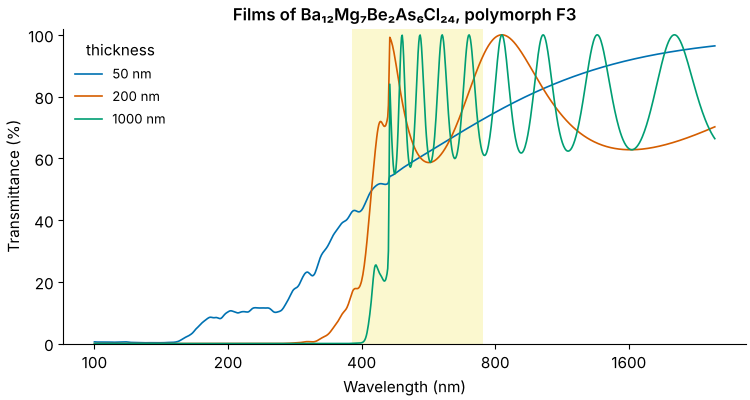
The transmittance of free-standing films of fine grains, with their interference fringes, moved up by 0.36 eV to HSE06's gap. Yellow marks the visible range.

#### Refractive index

Under the gap the principal indices are the roots of the tensor's eigenvalues, and the birefringence is the greatest less the least. The lattice's part, which lowers the index in the infrared, is left out.

| Wavelength (nm) | Least | Middle | Greatest | Mean | Birefringence |
| --- | --- | --- | --- | --- | --- |
| 486 | 2.060 | 2.310 | 2.320 | 2.230 | 0.261 |
| 589 | 2.018 | 2.183 | 2.199 | 2.133 | 0.181 |
| 656 | 2.003 | 2.150 | 2.166 | 2.106 | 0.163 |
| 1064 | 1.968 | 2.082 | 2.096 | 2.048 | 0.128 |
| 1550 | 1.957 | 2.064 | 2.077 | 2.033 | 0.119 |
| 2500 | 1.952 | 2.054 | 2.067 | 2.024 | 0.115 |
| 5000 | 1.949 | 2.050 | 2.063 | 2.021 | 0.113 |

The Abbe number is (n₅₈₉ − 1)/(n₄₈₆ − n₆₅₆) = 1.1334/0.12393 = 9. Infrared phonons and excitons, which are missing, would both lower it.

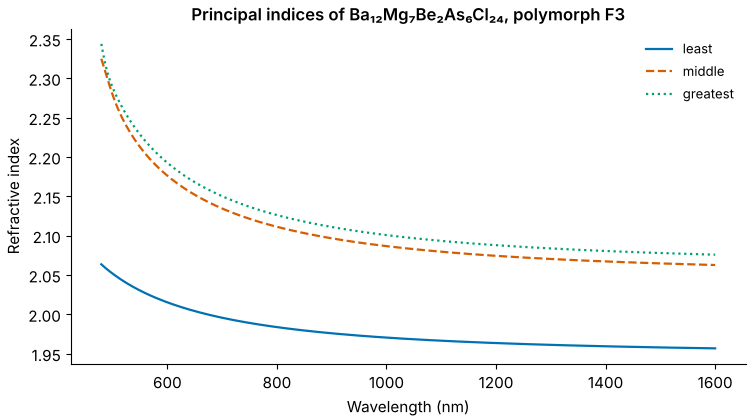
The three principal refractive indices where the crystal doesn't absorb by direct transitions, moved up by 0.36 eV to HSE06's gap. The lattice's part is left out.

Up to 2.01 eV the mean permittivity fits Sellmeier's form n² = 2.6269 + 1.4535 λ²/(λ² − 0.08549), with λ in µm, and misses by 2.4e-04 as a root mean square. From it come the group index, n − λ dn/dλ, and the dispersion of the group velocity, λ³/(2πc²) d²n/dλ². The lattice's part, which turns the dispersion negative in the infrared, is left out.

| Wavelength (nm) | Index | Group index | Dispersion (fs²/mm) |
| --- | --- | --- | --- |
| 656 | 2.107 | 2.321 | 964 |
| 1064 | 2.049 | 2.112 | 389 |
| 1550 | 2.033 | 2.061 | 235 |
| 2500 | 2.025 | 2.035 | 136 |

#### Excitons

The gap is indirect, so this is the exciton between the two band edges, and not the one that light makes directly. The band structure's run gave the edges' curvatures along x, y and z, as inverse masses in units of the free electron's: 1.711, 3.150, 0.000 for holes and 1.333, 0.315, 0.021 for electrons. Their means are 1.620 and 0.556, so the reduced mass is μ = 1/(1.620 + 0.556) = 0.459. With the electronic permittivity ε = 4.08, the hydrogen model binds an exciton by 13.606 eV × μ/ε² = 375 meV, at a radius of 0.529 Å × ε/μ = 4.7 Å. That radius is under 8 Å, the least at which the model is trusted here, so the number only says that the exciton is tightly bound.

#### As a solar absorber

A film of thickness d with a mirror behind it absorbs the share 1 − exp(−2αd) of each energy in the standard spectrum AM1.5G (ASTM G173, 1000 W/m²), which gives its short-circuit current J. Its dark current is taken as the emission of a perfect absorber with its gap of 2.4351 eV, without spin–orbit coupling, at 300 K: J₀ = 2πq (kT)³ (x² + 2x + 2) exp(−x)/(h³c²) = 3.07e-35 mA/cm², with q the electron's charge and x the gap over kT. So a weak edge lowers the current, and isn't allowed to raise the open-circuit voltage, V = kT ln(J/J₀ + 1)/q. The efficiency is the greatest power on the diode's curve, J × V × the fill factor, over the sunlight's. All the sunlight above the gap would give 7.0 mA/cm² and 13.8%, which is Shockley and Queisser's limit. Defects, reflection and transport are left out.

| Thickness (nm) | J (mA/cm²) | Share of the light above the gap (%) | V (V) | Fill factor | Efficiency (%) |
| --- | --- | --- | --- | --- | --- |
| 50 | 1.26 | 18 | 2.060 | 0.933 | 2.4 |
| 100 | 1.91 | 27 | 2.071 | 0.933 | 3.7 |
| 200 | 2.60 | 37 | 2.079 | 0.934 | 5.0 |
| 500 | 3.45 | 49 | 2.087 | 0.934 | 6.7 |
| 1000 | 3.92 | 56 | 2.090 | 0.934 | 7.7 |
| 2000 | 4.11 | 58 | 2.091 | 0.934 | 8.0 |
| 5000 | 4.14 | 59 | 2.091 | 0.934 | 8.1 |

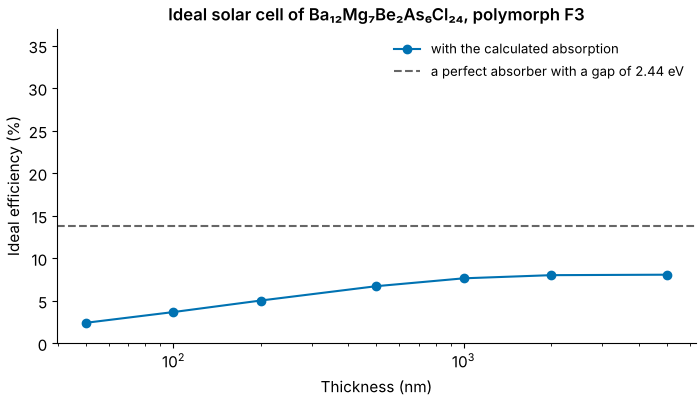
An ideal solar cell's efficiency against the film's thickness, with two passes of the light and a perfect absorber's dark current.

#### Error bars

Each value was found again from the coarser mesh's spectrum, and with the gap raised by its own error bar. Its error bar is the root of the sum of the two changes' squares. That covers the sampling of the Brillouin zone alone. The last column has each value with r²SCAN+rVV10's own gap, and so shows how much it hangs on the functional. Neither covers excitons, local fields or the lattice's motion.

|  | Finer mesh | Coarser mesh | Gap raised by its error bar | ± | With no shift |
| --- | --- | --- | --- | --- | --- |
| Mean electronic permittivity after the shift | 4.080 | 4.063 | 4.069 | 0.021 | 4.252 |
| Least principal permittivity | 3.796 | 3.800 | 3.787 | 0.010 | 3.931 |
| Greatest principal permittivity | 4.248 | 4.227 | 4.236 | 0.024 | 4.442 |
| Mean index at 589 nm | 2.1334 | 2.1261 | 2.1285 | 0.0088 | 2.2210 |
| Birefringence at 589 nm without local fields | 0.1812 | 0.1732 | 0.1785 | 0.0084 | 0.2347 |
| Abbe number | 9.1 | 9.7 | 9.6 | 0.7 | – |
| Energy at which absorption first reaches 1 per µm (eV) | 2.698 | 2.711 | 2.718 | 0.024 | 2.349 |
| Absorption 0.5 eV above the least direct gap (1/µm) | 6.30 | 5.53 | 6.35 | 0.77 | 5.56 |
| Absorption 1 eV above the least direct gap (1/µm) | 15.57 | 14.85 | 15.68 | 0.73 | 13.99 |
| Ideal solar efficiency of a 500 nm film (%) | 6.73 | 6.79 | 6.43 | 0.30 | 11.56 |
| Ideal solar efficiency of a 2 µm film (%) | 8.02 | 8.02 | 7.66 | 0.36 | 13.71 |
| Solar limit of a perfect absorber with the same gap (%) | 13.82 | 13.82 | 13.34 | 0.48 | 21.11 |
| Reflectance at 589 nm (%) | 13.08 | 12.97 | 13.01 | 0.13 | 14.36 |

The error bar of HSE06's gaps is the 0.0243 eV between its two meshes, and covers the mesh alone.

#### Limits

The least gap is 0.25 eV under the least direct one, and absorption between the two, which needs a phonon, is left out.

The shift rests on HSE06. Another hybrid can give another gap, which the error bars don't cover.

The exciton's radius is too small for the hydrogen model, so its binding is only a rough size.

Local fields differ between the axes, so they can change the birefringence by far more than its error bar here. A self-consistent response to a field includes them, and this spectrum doesn't.

Gaussians at a few k-points give the absorption just above the edge as separate bumps, and what they spill under the least direct gap is cut from ε₂ but kept in ε₁. So the onset and any thin film's efficiency are rough.



## Carrier masses of Ba12Mg7Be2As6Cl24 (F3)

The bands are VASP's, in r²SCAN, with a Hubbard U where the polymorph has one.

The values are those of state F3-1, which stands for the polymorph.

### The bands

The cell, in Å, is the one relaxed in r²SCAN+rVV10, with 51 atoms. Tensors below are in its Cartesian frame, directions in square brackets are the nearest short multiples of its vectors, within 8°, and k-points are fractions of its reciprocal vectors.

```
    7.1223    -0.0104    -0.0009
    0.2343    11.7589    -0.0078
    1.7798     2.3308    17.3141
```

The density was found in r²SCAN without spin–orbit coupling, in VASP, with plane waves to 500 eV on a 4×3×2 mesh. rVV10, which serves the forces, is left out.

VASP printed these iterations, with the energy, its change and the residuals:

```
       N       E                     dE             d eps       ncg     rms          rms(c)
DAV:   1    -0.716112980251E+03   -0.71611E+03   -0.12849E+01  7800   0.100E+01    0.413E+00
DAV:   2    -0.716130374039E+03   -0.17394E-01   -0.89463E-01 11152   0.381E+00    0.288E+00
DAV:   3    -0.716091176757E+03    0.39197E-01   -0.21476E-01  9800   0.126E+00    0.577E-01
DAV:   4    -0.716094410147E+03   -0.32334E-02   -0.50957E-02  9848   0.653E-01    0.359E-01
DAV:   5    -0.716094013200E+03    0.39695E-03   -0.37350E-03 10272   0.232E-01    0.232E-01
DAV:   6    -0.716093577016E+03    0.43618E-03   -0.22350E-03  9424   0.112E-01    0.610E-02
DAV:   7    -0.716093598665E+03   -0.21648E-04   -0.46979E-04  7336   0.626E-02    0.424E-02
DAV:   8    -0.716093588821E+03    0.98435E-05   -0.59501E-05  5264   0.422E-02
   1 F= -.71609359E+03 E0= -.71609359E+03  d E =-.297948E-29
```

Transport needs the bands' slopes within a few kT of each edge, which a uniform mesh smooths over where a valley is narrow. So the levels were found on a 6×4×4 mesh, and its spacing was then halved, up to three times, wherever a band bends sharply near an edge. That gave 122 distinct k-points, 52 of them on the uniform mesh. 7 valence and 11 conduction bands come within 1.2 eV of the edges, and BoltzTraP2 fitted each by a Fourier series that reaches 128 Å in real space. The density, the levels and the fit took 14669 s on 16 CPUs (AMD EPYC).

These are the levels in eV that VASP returned at those k-points, beginning with the nearest to either edge. V1 is the highest valence level and C1 the lowest conduction level.

| k | V3 | V2 | V1 | C1 | C2 | C3 |
| --- | --- | --- | --- | --- | --- | --- |
| (0.5, 0, 0.5) | 2.6777 | 2.9379 | 3.2170 | 5.5752 | 6.0429 | 6.3031 |
| (0, 0, 0) | 2.8377 | 3.1099 | 3.4666 | 5.8821 | 5.9756 | 6.2214 |
| (0, 0, 0.25) | 2.8378 | 3.1099 | 3.4666 | 5.8852 | 6.0165 | 6.2241 |
| (0, 0, 0.5) | 2.8378 | 3.1099 | 3.4666 | 5.8887 | 6.0637 | 6.2275 |
| (0, 0, 0.125) | 2.8378 | 3.1099 | 3.4666 | 5.8830 | 5.9871 | 6.2221 |
| (0, 0, 0.375) | 2.8378 | 3.1099 | 3.4666 | 5.8876 | 6.0490 | 6.2264 |
| (0.5, 0, 0.25) | 2.6777 | 2.9379 | 3.2170 | 5.5757 | 6.0424 | 6.3036 |
| (0.5, 0, 0) | 2.6777 | 2.9380 | 3.2171 | 5.5761 | 6.0418 | 6.3043 |
| (0.5, 0.25, 0.5) | 2.6641 | 2.8069 | 3.0223 | 5.6000 | 5.9750 | 6.1588 |
| (0.5, 0.25, 0.25) | 2.6641 | 2.8069 | 3.0223 | 5.6006 | 5.9751 | 6.1590 |
| (0.5, 0.25, −0.25) | 2.6641 | 2.8068 | 3.0222 | 5.6006 | 5.9756 | 6.1592 |
| (0.5, 0.25, 0) | 2.6641 | 2.8068 | 3.0223 | 5.6012 | 5.9757 | 6.1595 |
| (0.083, 0, 0.125) | 2.8186 | 3.0798 | 3.4347 | 5.8394 | 6.0572 | 6.2170 |
| (0.083, 0, 0.25) | 2.8187 | 3.0799 | 3.4347 | 5.8414 | 6.0806 | 6.2215 |
| (0.083, 0, 0.375) | 2.8188 | 3.0800 | 3.4347 | 5.8445 | 6.1079 | 6.2271 |
| (0.083, 0, 0.5) | 2.8188 | 3.0799 | 3.4347 | 5.8468 | 6.1227 | 6.2296 |
| (0.083, 0, −0.375) | 2.8188 | 3.0799 | 3.4347 | 5.8470 | 6.1152 | 6.2246 |
| (0.083, 0, 0) | 2.8185 | 3.0797 | 3.4346 | 5.8397 | 6.0498 | 6.2145 |
| (0.083, 0, −0.25) | 2.8187 | 3.0798 | 3.4346 | 5.8452 | 6.0896 | 6.2178 |
| (0.083, 0, −0.125) | 2.8186 | 3.0797 | 3.4346 | 5.8422 | 6.0625 | 6.2145 |
| (0.083, −0.125, 0) | 2.7857 | 3.0405 | 3.4327 | 5.8275 | 6.0926 | 6.2344 |
| (0.083, −0.125, 0.125) | 2.7858 | 3.0406 | 3.4327 | 5.8278 | 6.1023 | 6.2385 |
| (0.083, −0.125, 0.25) | 2.7859 | 3.0408 | 3.4327 | 5.8302 | 6.1255 | 6.2427 |
| (0.083, −0.125, 0.375) | 2.7860 | 3.0410 | 3.4327 | 5.8330 | 6.1497 | 6.2457 |
| (0.083, −0.125, 0.5) | 2.7860 | 3.0410 | 3.4327 | 5.8348 | 6.1605 | 6.2448 |
| (0.083, −0.125, −0.375) | 2.7859 | 3.0408 | 3.4327 | 5.8344 | 6.1506 | 6.2385 |
| (0.083, −0.125, −0.25) | 2.7858 | 3.0406 | 3.4327 | 5.8322 | 6.1256 | 6.2330 |
| (0.083, −0.125, −0.125) | 2.7858 | 3.0405 | 3.4327 | 5.8294 | 6.1017 | 6.2321 |
| (0, 0.125, 0.25) | 2.7863 | 3.0913 | 3.4147 | 5.8761 | 6.0542 | 6.2328 |
| (0, 0.125, 0.375) | 2.7864 | 3.0914 | 3.4147 | 5.8786 | 6.0865 | 6.2338 |
| (0, 0.125, 0.5) | 2.7864 | 3.0915 | 3.4147 | 5.8794 | 6.1059 | 6.2361 |
| (0, 0.125, 0) | 2.7863 | 3.0914 | 3.4146 | 5.8718 | 6.0234 | 6.2354 |
| (0, 0.125, 0.125) | 2.7863 | 3.0913 | 3.4146 | 5.8733 | 6.0292 | 6.2335 |
| (0, 0.125, −0.375) | 2.7864 | 3.0915 | 3.4146 | 5.8779 | 6.0976 | 6.2381 |
| (0, 0.125, −0.25) | 2.7864 | 3.0915 | 3.4146 | 5.8750 | 6.0688 | 6.2387 |
| (0, 0.125, −0.125) | 2.7863 | 3.0914 | 3.4146 | 5.8724 | 6.0389 | 6.2375 |
| (0.333, −0.25, 0.25) | 2.6657 | 2.8437 | 3.1788 | 5.6420 | 6.0809 | 6.2039 |
| (0.333, −0.25, 0.5) | 2.6657 | 2.8438 | 3.1788 | 5.6421 | 6.0811 | 6.2028 |
| (0.333, −0.25, 0) | 2.6655 | 2.8436 | 3.1788 | 5.6428 | 6.0811 | 6.2046 |
| (0.333, −0.25, −0.25) | 2.6655 | 2.8437 | 3.1788 | 5.6429 | 6.0814 | 6.2035 |
| (0.167, −0.125, 0) | 2.7908 | 2.9512 | 3.3941 | 5.7837 | 6.1371 | 6.2762 |
| (0.167, −0.125, 0.125) | 2.7909 | 2.9513 | 3.3941 | 5.7837 | 6.1383 | 6.2813 |
| (0.167, −0.125, 0.25) | 2.7910 | 2.9515 | 3.3941 | 5.7845 | 6.1426 | 6.2945 |
| (0.167, −0.125, 0.375) | 2.7912 | 2.9517 | 3.3941 | 5.7856 | 6.1467 | 6.3093 |
| (0.167, −0.125, 0.5) | 2.7913 | 2.9518 | 3.3941 | 5.7863 | 6.1484 | 6.3174 |
| (0.167, −0.125, −0.375) | 2.7912 | 2.9517 | 3.3941 | 5.7862 | 6.1476 | 6.3126 |
| (0.167, −0.125, −0.25) | 2.7910 | 2.9515 | 3.3941 | 5.7854 | 6.1444 | 6.2972 |
| (0.167, −0.125, −0.125) | 2.7909 | 2.9512 | 3.3941 | 5.7844 | 6.1400 | 6.2820 |
| (0.5, 0.5, 0.5) | 2.6102 | 2.6974 | 2.8099 | 5.6534 | 5.8611 | 6.0324 |
| (0.5, 0.5, 0.25) | 2.6102 | 2.6973 | 2.8099 | 5.6540 | 5.8621 | 6.0328 |
| (0.5, 0.5, 0) | 2.6103 | 2.6972 | 2.8098 | 5.6547 | 5.8631 | 6.0331 |
| (0.333, 0.5, 0.25) | 2.6324 | 2.8259 | 2.9301 | 5.6549 | 6.0117 | 6.1965 |
| (0.333, 0.5, 0.5) | 2.6323 | 2.8258 | 2.9300 | 5.6556 | 6.0104 | 6.1981 |
| (0.333, 0.5, 0) | 2.6323 | 2.8257 | 2.9300 | 5.6557 | 6.0142 | 6.1952 |
| (0.333, 0.5, −0.25) | 2.6322 | 2.8257 | 2.9299 | 5.6564 | 6.0129 | 6.1968 |
| (0.333, 0, 0.25) | 2.7560 | 2.9019 | 3.2594 | 5.6679 | 6.0393 | 6.3019 |
| (0.333, 0, 0.5) | 2.7563 | 2.9019 | 3.2594 | 5.6682 | 6.0381 | 6.3036 |
| (0.333, 0, 0) | 2.7560 | 2.9019 | 3.2594 | 5.6684 | 6.0393 | 6.3032 |
| (0.333, 0, −0.25) | 2.7563 | 2.9019 | 3.2594 | 5.6687 | 6.0381 | 6.3049 |
| (0.167, 0, 0.25) | 2.7742 | 3.0064 | 3.3677 | 5.7869 | 6.1137 | 6.2766 |
| (0.167, 0, 0.5) | 2.7746 | 3.0065 | 3.3677 | 5.7892 | 6.1207 | 6.3119 |
| (0.167, 0, −0.25) | 2.7746 | 3.0063 | 3.3677 | 5.7886 | 6.1180 | 6.2868 |
| (0.167, 0, 0.125) | 2.7740 | 3.0062 | 3.3677 | 5.7862 | 6.1097 | 6.2607 |
| (0.167, 0, 0.375) | 2.7744 | 3.0065 | 3.3677 | 5.7882 | 6.1181 | 6.2984 |
| (0.167, 0, −0.375) | 2.7747 | 3.0064 | 3.3677 | 5.7894 | 6.1207 | 6.3065 |
| (0.167, 0, 0) | 2.7741 | 3.0061 | 3.3676 | 5.7864 | 6.1094 | 6.2569 |
| (0.167, 0, −0.125) | 2.7743 | 3.0061 | 3.3676 | 5.7874 | 6.1133 | 6.2667 |
| (0.333, 0.25, 0.25) | 2.7441 | 2.8602 | 2.9752 | 5.6874 | 5.9574 | 6.3483 |
| (0.333, 0.25, 0) | 2.7442 | 2.8601 | 2.9751 | 5.6878 | 5.9589 | 6.3463 |
| (0.333, 0.25, 0.5) | 2.7440 | 2.8601 | 2.9752 | 5.6885 | 5.9556 | 6.3485 |
| (0.333, 0.25, −0.25) | 2.7441 | 2.8601 | 2.9751 | 5.6889 | 5.9571 | 6.3465 |
| (0.083, 0.125, 0.375) | 2.7605 | 3.0808 | 3.3354 | 5.8498 | 6.1364 | 6.2188 |
| (0.083, 0.125, 0.5) | 2.7605 | 3.0808 | 3.3354 | 5.8514 | 6.1552 | 6.2230 |
| (0.083, 0.125, 0.25) | 2.7604 | 3.0808 | 3.3353 | 5.8476 | 6.1077 | 6.2156 |
| (0.083, 0.125, −0.375) | 2.7605 | 3.0808 | 3.3353 | 5.8515 | 6.1526 | 6.2222 |
| (0.083, 0.125, 0.125) | 2.7603 | 3.0808 | 3.3352 | 5.8462 | 6.0864 | 6.2152 |
| (0.083, 0.125, −0.25) | 2.7605 | 3.0808 | 3.3352 | 5.8500 | 6.1291 | 6.2190 |
| (0.083, 0.125, 0) | 2.7603 | 3.0808 | 3.3351 | 5.8463 | 6.0833 | 6.2160 |
| (0.083, 0.125, −0.125) | 2.7604 | 3.0808 | 3.3351 | 5.8479 | 6.1002 | 6.2173 |
| (0.167, −0.25, 0) | 2.7822 | 2.9038 | 3.3292 | 5.7763 | 6.1834 | 6.3201 |
| (0.167, −0.25, 0.25) | 2.7826 | 2.9040 | 3.3292 | 5.7773 | 6.1880 | 6.3265 |
| (0.167, −0.25, 0.5) | 2.7827 | 2.9043 | 3.3292 | 5.7785 | 6.1903 | 6.3361 |
| (0.167, −0.25, −0.25) | 2.7823 | 2.9041 | 3.3292 | 5.7775 | 6.1865 | 6.3319 |
| (0.25, 0.125, 0.125) | 2.7337 | 2.9327 | 3.1833 | 5.7311 | 6.0478 | 6.3614 |
| (0.25, 0.125, 0) | 2.7339 | 2.9327 | 3.1832 | 5.7313 | 6.0485 | 6.3607 |
| (0.25, 0.125, 0.25) | 2.7336 | 2.9328 | 3.1834 | 5.7314 | 6.0466 | 6.3657 |
| (0.25, 0.125, −0.125) | 2.7341 | 2.9327 | 3.1833 | 5.7319 | 6.0482 | 6.3628 |
| (0.25, 0.125, 0.375) | 2.7336 | 2.9329 | 3.1834 | 5.7321 | 6.0455 | 6.3699 |
| (0.25, 0.125, −0.25) | 2.7341 | 2.9327 | 3.1833 | 5.7326 | 6.0472 | 6.3657 |
| (0.25, 0.125, 0.5) | 2.7337 | 2.9329 | 3.1835 | 5.7327 | 6.0452 | 6.3706 |
| (0.25, 0.125, −0.375) | 2.7339 | 2.9328 | 3.1834 | 5.7329 | 6.0459 | 6.3685 |
| (0.25, 0, 0.125) | 2.7729 | 2.9295 | 3.3051 | 5.7344 | 6.0637 | 6.3438 |
| (0.25, 0, 0) | 2.7730 | 2.9294 | 3.3051 | 5.7346 | 6.0637 | 6.3434 |
| (0.25, 0, 0.25) | 2.7730 | 2.9296 | 3.3052 | 5.7346 | 6.0635 | 6.3484 |
| (0.25, 0, 0.375) | 2.7732 | 2.9297 | 3.3052 | 5.7351 | 6.0631 | 6.3535 |
| (0.25, 0, −0.125) | 2.7732 | 2.9294 | 3.3051 | 5.7351 | 6.0634 | 6.3471 |
| (0.25, 0, −0.25) | 2.7734 | 2.9295 | 3.3051 | 5.7355 | 6.0630 | 6.3517 |
| (0.25, 0, 0.5) | 2.7734 | 2.9297 | 3.3052 | 5.7356 | 6.0627 | 6.3557 |
| (0.25, 0, −0.375) | 2.7735 | 2.9296 | 3.3051 | 5.7357 | 6.0627 | 6.3548 |
| (0, 0.25, 0.25) | 2.7170 | 3.0446 | 3.2856 | 5.8560 | 6.1540 | 6.2407 |
| (0, 0.25, 0.5) | 2.7171 | 3.0449 | 3.2856 | 5.8594 | 6.1948 | 6.2496 |
| (0, 0.25, 0) | 2.7171 | 3.0445 | 3.2855 | 5.8523 | 6.1348 | 6.2462 |
| (0, 0.25, −0.25) | 2.7172 | 3.0448 | 3.2855 | 5.8557 | 6.1746 | 6.2516 |
| (0.167, 0.5, 0) | 2.6668 | 2.9061 | 3.1015 | 5.7673 | 6.1597 | 6.3647 |
| (0.167, 0.5, 0.25) | 2.6670 | 2.9061 | 3.1015 | 5.7683 | 6.1571 | 6.3601 |
| (0.167, 0.5, −0.25) | 2.6672 | 2.9059 | 3.1015 | 5.7687 | 6.1588 | 6.3726 |
| (0.167, 0.5, 0.5) | 2.6675 | 2.9059 | 3.1015 | 5.7697 | 6.1563 | 6.3675 |
| (0.167, 0.25, 0) | 2.7050 | 2.9716 | 3.0897 | 5.7786 | 6.1330 | 6.2966 |
| (0.167, 0.25, 0.25) | 2.7048 | 2.9717 | 3.0899 | 5.7795 | 6.1287 | 6.3047 |
| (0.167, 0.25, −0.25) | 2.7050 | 2.9716 | 3.0899 | 5.7805 | 6.1335 | 6.3248 |
| (0.167, 0.25, 0.5) | 2.7047 | 2.9717 | 3.0901 | 5.7813 | 6.1289 | 6.3360 |
| (0.167, 0.125, 0.125) | 2.7109 | 3.0139 | 3.2454 | 5.7839 | 6.1214 | 6.2626 |
| (0.167, 0.125, 0) | 2.7111 | 3.0138 | 3.2453 | 5.7841 | 6.1228 | 6.2623 |
| (0.167, 0.125, 0.25) | 2.7110 | 3.0139 | 3.2455 | 5.7846 | 6.1224 | 6.2765 |
| (0.167, 0.125, −0.125) | 2.7113 | 3.0138 | 3.2454 | 5.7851 | 6.1260 | 6.2751 |
| (0.167, 0.125, 0.375) | 2.7111 | 3.0140 | 3.2456 | 5.7858 | 6.1246 | 6.2982 |
| (0.167, 0.125, −0.25) | 2.7115 | 3.0139 | 3.2455 | 5.7862 | 6.1282 | 6.2952 |
| (0.167, 0.125, 0.5) | 2.7114 | 3.0140 | 3.2457 | 5.7868 | 6.1267 | 6.3138 |
| (0.167, 0.125, −0.375) | 2.7115 | 3.0139 | 3.2456 | 5.7870 | 6.1283 | 6.3118 |
| (0, 0.5, 0) | 2.7616 | 2.8778 | 3.1217 | 5.8274 | 6.2233 | 6.3518 |
| (0, 0.5, 0.25) | 2.7616 | 2.8778 | 3.1216 | 5.8305 | 6.2194 | 6.3515 |
| (0, 0.5, 0.5) | 2.7617 | 2.8778 | 3.1216 | 5.8337 | 6.2155 | 6.3520 |

BoltzTraP2 returned 3.4666 eV for the valence band's top and 5.5753 eV for the conduction band's bottom. Their difference is a gap of 2.109 eV, against 2.080 eV in the run that relaxed the cell, which had rVV10 and other settings. A semilocal gap is too narrow, and a hybrid functional widens it by mixing in exact exchange. In separate runs in our DFT code, the dielectric-dependent hybrid of r²SCAN made this state's gap 1.273 eV wider than r²SCAN did, so for transport the two sides were moved that much further apart. That matters only for carriers that heat excites across it, and leaves the masses as they are.

A series can swing between its points, so 40 further k-points beside the edges were calculated and kept out of the fit:

| k | V1 calculated | V1 fitted | C1 calculated | C1 fitted |
| --- | --- | --- | --- | --- |
| (0.005, −0.018, −0.011) | 3.4659 | 3.4659 | 5.8813 | 5.8815 |
| (−0.026, −0.013, 0.028) | 3.4608 | 3.4607 | 5.8766 | 5.8773 |
| (−0.016, 0.048, −0.071) | 3.4615 | 3.4618 | 5.8752 | 5.8767 |
| (−0.068, 0.088, 0.057) | 3.4482 | 3.4485 | 5.8411 | 5.8419 |
| (0.005, −0.018, 0.239) | 3.4658 | 3.4659 | 5.8839 | 5.8841 |
| (−0.026, −0.013, 0.278) | 3.4607 | 3.4607 | 5.8816 | 5.8816 |
| (−0.016, 0.048, 0.179) | 3.4615 | 3.4618 | 5.8788 | 5.8794 |
| (−0.068, 0.088, 0.307) | 3.4482 | 3.4486 | 5.8474 | 5.8477 |
| (0.005, −0.018, 0.489) | 3.4658 | 3.4659 | 5.8880 | 5.8881 |
| (−0.026, −0.013, −0.472) | 3.4608 | 3.4608 | 5.8833 | 5.8837 |
| (−0.016, 0.048, 0.429) | 3.4615 | 3.4618 | 5.8834 | 5.8837 |
| (−0.068, 0.088, −0.443) | 3.4482 | 3.4486 | 5.8480 | 5.8483 |
| (0.171, −0.018, −0.011) | 3.3738 | 3.3736 | 5.7835 | 5.7837 |
| (0.14, −0.013, 0.028) | 3.3965 | 3.3965 | 5.8019 | 5.8009 |
| (0.15, 0.048, −0.071) | 3.3453 | 3.3454 | 5.7973 | 5.7971 |
| (0.099, 0.088, 0.057) | 3.3578 | 3.3575 | 5.8344 | 5.8347 |
| (0.171, −0.018, 0.239) | 3.3738 | 3.3737 | 5.7839 | 5.7840 |
| (0.14, −0.013, 0.278) | 3.3966 | 3.3966 | 5.8033 | 5.8024 |
| (0.15, 0.048, 0.179) | 3.3454 | 3.3455 | 5.7966 | 5.7964 |
| (0.099, 0.088, 0.307) | 3.3580 | 3.3577 | 5.8367 | 5.8371 |
| (−0.495, −0.018, −0.011) | 3.2157 | 3.2156 | 5.5765 | 5.5764 |
| (0.474, −0.013, 0.028) | 3.2187 | 3.2189 | 5.5784 | 5.5786 |
| (0.484, 0.048, −0.071) | 3.2071 | 3.2057 | 5.5792 | 5.5791 |
| (0.432, 0.088, 0.057) | 3.1811 | 3.1711 | 5.6054 | 5.6051 |
| (−0.495, −0.018, 0.239) | 3.2157 | 3.2155 | 5.5760 | 5.5761 |
| (0.474, −0.013, 0.278) | 3.2187 | 3.2188 | 5.5778 | 5.5780 |
| (0.484, 0.048, 0.179) | 3.2071 | 3.2056 | 5.5789 | 5.5788 |
| (0.432, 0.088, 0.307) | 3.1811 | 3.1710 | 5.6047 | 5.6045 |
| (−0.495, −0.018, 0.489) | 3.2157 | 3.2155 | 5.5755 | 5.5755 |
| (0.474, −0.013, −0.472) | 3.2187 | 3.2188 | 5.5775 | 5.5777 |
| (0.484, 0.048, 0.429) | 3.2071 | 3.2056 | 5.5783 | 5.5782 |
| (0.432, 0.088, −0.443) | 3.1811 | 3.1710 | 5.6048 | 5.6046 |
| (−0.495, 0.232, 0.239) | 3.0483 | 3.0481 | 5.5953 | 5.5955 |
| (0.474, 0.237, 0.278) | 3.0242 | 3.0205 | 5.6093 | 5.6066 |
| (0.484, 0.298, 0.179) | 2.9479 | 2.9508 | 5.6197 | 5.6179 |
| (0.432, 0.338, 0.307) | 2.8738 | 2.8846 | 5.6548 | 5.6442 |
| (−0.495, 0.232, 0.489) | 3.0483 | 3.0481 | 5.5946 | 5.5949 |
| (0.474, 0.237, −0.472) | 3.0242 | 3.0205 | 5.6090 | 5.6064 |
| (0.484, 0.298, 0.429) | 2.9479 | 2.9508 | 5.6189 | 5.6172 |
| (0.432, 0.338, −0.443) | 2.8737 | 2.8845 | 5.6552 | 5.6445 |

Over all the bands, weighted by how near each level is to its edge, the root mean square miss is 2.2 meV. The series doesn't overshoot the calculated edges.

### Valleys and band edges

A valley is a minimum of a band's distance from the gap. Minima with a barrier of under 15 meV between them count as one valley, which is placed at a point of symmetry if it holds one, and its depth is that of its lowest point. These lie within 0.3 eV of their edge. Copies are those that symmetry makes, less any that are joined in that way, and more copies or bands hold more carriers at the same energy.

| Carriers | k | Depth (eV) | Copies | Bands |
| --- | --- | --- | --- | --- |
| holes | (0, 0, 0.5) | 0.000 | 1 | 1 |
| electrons | (0.5, 0, 0.5) | 0.000 | 1 | 1 |
| electrons | (0.5, 0.5, 0.5) | 0.286 | 1 | 1 |

The highest valence band is 0.66 eV wide among the calculated points, and the lowest conduction band 0.31 eV.

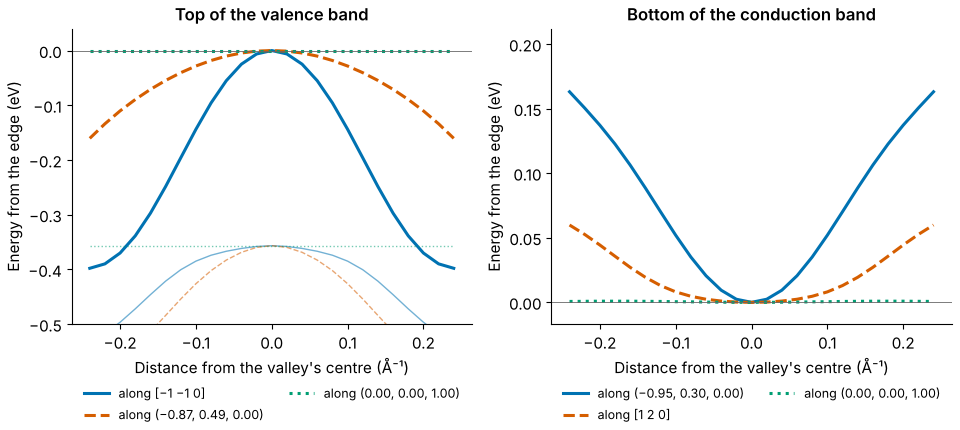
The interpolated bands of Ba12Mg7Be2As6Cl24 (F3) near each edge, in r²SCAN, along the three principal axes of that side's conductivity. Thick lines are the band at the edge, and thin ones any of the next three that come into view. The two panels have their own scales.

The band at the holes' edge, in eV from that edge, through k = (0, 0, 0.5):

| Distance (Å⁻¹) | Along [−1 −1 0] | Along (−0.87, 0.49, 0.00) | Along (0.00, 0.00, 1.00) |
| --- | --- | --- | --- |
| −0.24 | −0.3980 | −0.1605 | 0.0000 |
| −0.22 | −0.3899 | −0.1339 | 0.0000 |
| −0.20 | −0.3701 | −0.1103 | 0.0000 |
| −0.18 | −0.3387 | −0.0895 | 0.0000 |
| −0.16 | −0.2973 | −0.0710 | 0.0000 |
| −0.14 | −0.2486 | −0.0547 | 0.0000 |
| −0.12 | −0.1961 | −0.0405 | 0.0000 |
| −0.10 | −0.1439 | −0.0283 | 0.0000 |
| −0.08 | −0.0957 | −0.0182 | 0.0000 |
| −0.06 | −0.0552 | −0.0102 | 0.0000 |
| −0.04 | −0.0249 | −0.0045 | 0.0000 |
| −0.02 | −0.0063 | −0.0011 | 0.0000 |
| 0.00 | 0.0000 | 0.0000 | 0.0000 |
| 0.02 | −0.0063 | −0.0011 | 0.0000 |
| 0.04 | −0.0249 | −0.0045 | 0.0000 |
| 0.06 | −0.0552 | −0.0102 | 0.0000 |
| 0.08 | −0.0957 | −0.0182 | 0.0000 |
| 0.10 | −0.1439 | −0.0283 | 0.0000 |
| 0.12 | −0.1961 | −0.0405 | 0.0000 |
| 0.14 | −0.2486 | −0.0547 | 0.0000 |
| 0.16 | −0.2973 | −0.0710 | 0.0000 |
| 0.18 | −0.3387 | −0.0895 | 0.0000 |
| 0.20 | −0.3701 | −0.1103 | 0.0000 |
| 0.22 | −0.3899 | −0.1339 | 0.0000 |
| 0.24 | −0.3980 | −0.1605 | 0.0000 |

Its rise is its mean move away from the gap at ±0.04 Å⁻¹, and a parabola has m/mₑ = 3.81 eV Å² × k² over that rise. These masses are the fitted series' at this one point, and the next section's average over all the warm carriers.

| Along | Rise (meV) | Mass (mₑ) |
| --- | --- | --- |
| [−1 −1 0] | 24.90 | 0.24 |
| (−0.87, 0.49, 0.00) | 4.50 | 1.4 |
| (0.00, 0.00, 1.00) | 0.00 | flat |

The band at the electrons' edge, in eV from that edge, through k = (0.5, 0, 0.5):

| Distance (Å⁻¹) | Along (−0.95, 0.30, 0.00) | Along [1 2 0] | Along (0.00, 0.00, 1.00) |
| --- | --- | --- | --- |
| −0.24 | 0.1630 | 0.0598 | 0.0006 |
| −0.22 | 0.1504 | 0.0525 | 0.0007 |
| −0.20 | 0.1371 | 0.0443 | 0.0008 |
| −0.18 | 0.1225 | 0.0356 | 0.0008 |
| −0.16 | 0.1062 | 0.0270 | 0.0008 |
| −0.14 | 0.0885 | 0.0193 | 0.0007 |
| −0.12 | 0.0701 | 0.0129 | 0.0006 |
| −0.10 | 0.0519 | 0.0080 | 0.0004 |
| −0.08 | 0.0350 | 0.0046 | 0.0003 |
| −0.06 | 0.0205 | 0.0023 | 0.0001 |
| −0.04 | 0.0093 | 0.0009 | 0.0000 |
| −0.02 | 0.0023 | 0.0001 | −0.0001 |
| 0.00 | −0.0001 | −0.0001 | −0.0001 |
| 0.02 | 0.0023 | 0.0001 | −0.0001 |
| 0.04 | 0.0093 | 0.0009 | 0.0000 |
| 0.06 | 0.0205 | 0.0023 | 0.0001 |
| 0.08 | 0.0350 | 0.0046 | 0.0003 |
| 0.10 | 0.0519 | 0.0080 | 0.0004 |
| 0.12 | 0.0701 | 0.0129 | 0.0006 |
| 0.14 | 0.0885 | 0.0193 | 0.0007 |
| 0.16 | 0.1062 | 0.0270 | 0.0008 |
| 0.18 | 0.1225 | 0.0356 | 0.0008 |
| 0.20 | 0.1371 | 0.0443 | 0.0008 |
| 0.22 | 0.1504 | 0.0525 | 0.0007 |
| 0.24 | 0.1630 | 0.0598 | 0.0006 |

Its rises and masses are found in the same way. A rise that is smaller than the fit's miss gives only a rough mass.

| Along | Rise (meV) | Mass (mₑ) |
| --- | --- | --- |
| (−0.95, 0.30, 0.00) | 9.40 | 0.65 |
| [1 2 0] | 1.00 | 6.1 |
| (0.00, 0.00, 1.00) | 0.10 | flat |

### Effective masses

The mass that counts for conduction averages over every valley and band that the carriers occupy. With one time τ between collisions, σ = ne²τ/m, so the calculated σ/τ and n give the tensor 1/m without any knowledge of τ.

For holes at 300 K, BoltzTraP2 returned these densities and conductivities, with σ/τ in 10¹⁶ S/(m s):

| Fermi level into the band (eV) | Holes per cm³ | xx | xy | xz | yy | yz | zz |
| --- | --- | --- | --- | --- | --- | --- | --- |
| −0.210 | 1.11×10¹⁶ | 0.0438 | 0.0400 | 0.0000 | 0.0935 | −0.0001 | 0.0000 |
| −0.190 | 2.41×10¹⁶ | 0.0950 | 0.0866 | −0.0001 | 0.2026 | −0.0001 | 0.0000 |
| −0.170 | 5.23×10¹⁶ | 0.2058 | 0.1876 | −0.0002 | 0.4391 | −0.0003 | 0.0000 |
| −0.150 | 1.13×10¹⁷ | 0.4457 | 0.4063 | −0.0003 | 0.9509 | −0.0007 | 0.0000 |
| −0.130 | 2.45×10¹⁷ | 0.9642 | 0.8791 | −0.0007 | 2.0576 | −0.0015 | 0.0000 |
| −0.110 | 5.29×10¹⁷ | 2.0814 | 1.8977 | −0.0015 | 4.4431 | −0.0032 | 0.0000 |
| −0.090 | 1.14×10¹⁸ | 4.4718 | 4.0773 | −0.0033 | 9.5525 | −0.0069 | 0.0000 |
| −0.070 | 2.43×10¹⁸ | 9.5120 | 8.6738 | −0.0070 | 20.3492 | −0.0146 | 0.0000 |
| −0.050 | 5.08×10¹⁸ | 19.8268 | 18.0838 | −0.0145 | 42.5460 | −0.0305 | 0.0001 |
| −0.030 | 1.03×10¹⁹ | 39.7621 | 36.2819 | −0.0291 | 85.8442 | −0.0616 | 0.0001 |
| −0.010 | 1.96×10¹⁹ | 74.6922 | 68.1976 | −0.0547 | 163.0520 | −0.1169 | 0.0002 |
| +0.010 | 3.45×10¹⁹ | 127.8300 | 116.7820 | −0.0936 | 284.1190 | −0.2034 | 0.0003 |
| +0.030 | 5.53×10¹⁹ | 196.5560 | 179.5030 | −0.1439 | 448.1880 | −0.3203 | 0.0005 |
| +0.050 | 8.11×10¹⁹ | 273.3710 | 248.9470 | −0.1997 | 643.7680 | −0.4590 | 0.0007 |

Between those rows, the 1.0×10¹⁷ holes per cm³ of a net doping of 10¹⁷ have this σ/τ, in the same unit:

```
    0.3934     0.3587    -0.0003
    0.3587     0.8395    -0.0006
   -0.0003    -0.0006     0.0000
```

Dividing by ne²/mₑ = 0.2818, also in that unit, gives 1/m in 1/mₑ:

```
    1.396     1.273    -0.001
    1.273     2.979    -0.002
   -0.001    -0.002     0.000
```

Its principal masses are 0.27 along [1 1 0], 1.5 along (0.87, −0.49, 0.00) and over 30 along (0.00, 0.00, 1.00). The conductivity mass of grains side by side is their harmonic mean, 0.686 mₑ. The Fermi level lies 0.153 eV from the edge, inside the gap, where one parabolic band of free electrons would hold 6.68×10¹⁶ per cm³. The density-of-states mass is therefore (1.00×10¹⁷/6.68×10¹⁶)^(2/3) = 1.31 mₑ.

With four different tenths of the k-points left out of the fit, though never the two at the edges, the conductivity mass is 0.6846, 0.6855, 0.6867 and 0.6853. Its largest change, 0.0011 mₑ, is taken as the error from the sampling.

For electrons at 300 K, BoltzTraP2 returned these densities and conductivities, with σ/τ in 10¹⁶ S/(m s):

| Fermi level into the band (eV) | Electrons per cm³ | xx | xy | xz | yy | yz | zz |
| --- | --- | --- | --- | --- | --- | --- | --- |
| −0.240 | 1.03×10¹⁶ | 0.0291 | −0.0072 | 0.0000 | 0.0083 | 0.0000 | 0.0000 |
| −0.220 | 2.24×10¹⁶ | 0.0632 | −0.0157 | 0.0000 | 0.0179 | 0.0000 | 0.0000 |
| −0.200 | 4.85×10¹⁶ | 0.1369 | −0.0340 | 0.0000 | 0.0388 | 0.0000 | 0.0000 |
| −0.180 | 1.05×10¹⁷ | 0.2966 | −0.0736 | 0.0000 | 0.0840 | 0.0000 | 0.0001 |
| −0.160 | 2.28×10¹⁷ | 0.6426 | −0.1594 | 0.0000 | 0.1820 | −0.0001 | 0.0002 |
| −0.140 | 4.93×10¹⁷ | 1.3910 | −0.3450 | −0.0001 | 0.3939 | −0.0002 | 0.0003 |
| −0.120 | 1.07×10¹⁸ | 3.0062 | −0.7453 | −0.0001 | 0.8510 | −0.0004 | 0.0007 |
| −0.100 | 2.30×10¹⁸ | 6.4745 | −1.6040 | −0.0003 | 1.8318 | −0.0009 | 0.0015 |
| −0.080 | 4.93×10¹⁸ | 13.8427 | −3.4237 | −0.0006 | 3.9115 | −0.0018 | 0.0033 |
| −0.060 | 1.04×10¹⁹ | 29.1514 | −7.1844 | −0.0013 | 8.2138 | −0.0039 | 0.0068 |
| −0.040 | 2.15×10¹⁹ | 59.5797 | −14.5729 | −0.0026 | 16.6812 | −0.0079 | 0.0136 |
| −0.020 | 4.26×10¹⁹ | 115.3540 | −27.7730 | −0.0052 | 31.8401 | −0.0152 | 0.0253 |
| 0.000 | 7.86×10¹⁹ | 205.2320 | −47.8567 | −0.0097 | 54.8899 | −0.0266 | 0.0422 |

Between those rows, the 1.0×10¹⁷ electrons per cm³ of a net doping of 10¹⁷ have this σ/τ, in the same unit:

```
    0.2823    -0.0700     0.0000
   -0.0700     0.0799     0.0000
    0.0000     0.0000     0.0001
```

Dividing by ne²/mₑ = 0.2818, also in that unit, gives 1/m in 1/mₑ:

```
    1.002    -0.248     0.000
   -0.248     0.284     0.000
    0.000     0.000     0.000
```

Its principal masses are 0.93 along (0.95, −0.30, 0.00), 4.9 along [1 2 0] and over 30 along (0.00, 0.00, 1.00). The conductivity mass of grains side by side is their harmonic mean, 2.33 mₑ. The Fermi level lies 0.181 eV from the edge, inside the gap, where one parabolic band of free electrons would hold 2.26×10¹⁶ per cm³. The density-of-states mass is therefore (1.00×10¹⁷/2.26×10¹⁶)^(2/3) = 2.70 mₑ.

With four different tenths of the k-points left out of the fit, though never the two at the edges, the conductivity mass is 2.335, 2.338, 2.346 and 2.352. Its largest change, 0.018 mₑ, is taken as the error from the sampling. BoltzTraP2's four fits and sums, for both carriers, took 12 s on 4 CPUs (AMD EPYC).

Hotter carriers reach further from the edge, where a band is no longer a parabola and other valleys begin:

| Carriers | T (K) | Lightest | Middle | Heaviest | Conductivity mass | Density-of-states mass |
| --- | --- | --- | --- | --- | --- | --- |
| holes | 300 | 0.271 | 1.45 | over 30 | 0.686 | 1.31 |
| holes | 600 | 0.318 | 1.54 | over 30 | 0.791 | 1.10 |
| holes | 900 | 0.381 | 1.62 | over 30 | 0.925 | 1.03 |
| electrons | 300 | 0.927 | 4.85 | over 30 | 2.33 | 2.70 |
| electrons | 600 | 1.32 | 8.09 | over 30 | 3.40 | 2.22 |
| electrons | 900 | 1.71 | 11.4 | over 30 | 4.46 | 1.95 |

### The undoped crystal

A band holds carriers as N = 2(m kT/2πħ²)^(3/2) levels at its edge would, with m the density-of-states mass above. Heat then excites nᵢ = √(N_c N_v) exp(−E_g/2kT) of each kind. The gap is 2.109 + 1.273 = 3.382 eV, with the correction from the dielectric-dependent hybrid of r²SCAN, and is kept at its value for atoms at rest. Hybrids differ in how much exact exchange they mix in, and so in the gap. In the calculation of this polymorph's optics, HSE06 widens it by 2.435 − 2.079 = 0.356 eV. That would multiply nᵢ at 300 K by exp((1.273 − 0.356) eV/2kT), which is about 5.0×10⁷, and shows how uncertain nᵢ is.

| T (K) | N_c (per cm³) | N_v (per cm³) | E_g/2kT | nᵢ (per cm³) | Fermi level above the valence top (eV) |
| --- | --- | --- | --- | --- | --- |
| 300 | 1.11×10²⁰ | 3.75×10¹⁹ | 65.41 | 2.54×10⁻⁹ | 1.677 |
| 600 | 2.35×10²⁰ | 8.17×10¹⁹ | 32.70 | 8.69×10⁵ | 1.664 |
| 900 | 3.54×10²⁰ | 1.35×10²⁰ | 21.80 | 7.45×10¹⁰ | 1.654 |

### The Hall effect

With one kind of carrier alone, a Hall measurement gives n/r in place of the carriers' density n. With one time between collisions, the factor r is 1 for a single parabolic band, and departs from it where bands are warped or where light and heavy carriers conduct together. The sums were taken on a mesh of 75×45×27. For each carrier, S is the sum of v²(−∂f/∂E) along an axis, in 1/mₑ, and A is that of the slopes times the band's curvature in the plane of two axes, in 1/mₑ². For a field along axis 3, r₃ = A₁₂/(S₁S₂), and likewise for the others. None is given where the carriers would have to move along an axis with a mass over 3, since they would hop. A time that changes with energy would raise r. The fit and these sums took 3 s on 16 CPUs (AMD EPYC).

For holes, axes 1, 2 and 3 lie along [−1 −1 0], (−0.87, 0.49, 0.00) and (0.00, 0.00, 1.00).

| T (K) | Per cm³ | S₁ | S₂ | S₃ | A₂₃ | A₁₃ | A₁₂ | r₃ |
| --- | --- | --- | --- | --- | --- | --- | --- | --- |
| 300 | 10¹⁷ | 3.683 | 0.6891 | 2.286×10⁻⁶ | 1.498×10⁻⁶ | 2.624×10⁻⁶ | 2.450 | 0.97 |
| 300 | 10¹⁹ | 3.650 | 0.6847 | 2.172×10⁻⁶ | 1.426×10⁻⁶ | 2.199×10⁻⁶ | 2.403 | 0.96 |
| 300 | 10²⁰ | 3.276 | 0.6472 | 1.604×10⁻⁶ | 8.639×10⁻⁷ | −6.061×10⁻⁷ | 1.892 | 0.90 |
| 600 | 10¹⁷ | 3.130 | 0.6618 | 2.054×10⁻⁶ | 9.276×10⁻⁷ | −6.351×10⁻⁷ | 1.743 | 0.85 |
| 600 | 10¹⁹ | 3.099 | 0.6604 | 2.042×10⁻⁶ | 8.964×10⁻⁷ | −8.139×10⁻⁷ | 1.703 | 0.84 |
| 600 | 10²⁰ | 2.804 | 0.6520 | 2.091×10⁻⁶ | 6.616×10⁻⁷ | −2.231×10⁻⁶ | 1.338 | 0.76 |
| 900 | 10¹⁷ | 2.591 | 0.6534 | 2.742×10⁻⁶ | 7.481×10⁻⁷ | −2.742×10⁻⁶ | 1.172 | 0.72 |
| 900 | 10¹⁹ | 2.565 | 0.6529 | 2.766×10⁻⁶ | 7.351×10⁻⁷ | −2.853×10⁻⁶ | 1.143 | 0.71 |
| 900 | 10²⁰ | 2.331 | 0.6500 | 3.049×10⁻⁶ | 6.398×10⁻⁷ | −3.793×10⁻⁶ | 0.8898 | 0.63 |

### Limits

A mass's error bar is its largest change when a tenth of the k-points is left out of the fit. That covers the sampling alone, and not the functional or the model. Along (0.00, 0.00, 1.00) the holes' mass is over 3, so their motion that way would be by hopping, and band transport's values along it aren't to be believed. Along [1 2 0] and (0.00, 0.00, 1.00) the electrons' mass is over 3, so their motion that way would be by hopping, and band transport's values along it aren't to be believed. Spin–orbit coupling is left out of F3-1, though heavy elements make up much of a band edge in the run that relaxed the cell, so that side's mass is uncertain. No Boltzmann mobility is given. It would need the static permittivity and the elastic constants of this cell from DFT. Whether the crystal can be doped is a question for its defects.

## Thermoelectric transport in Ba12Mg7Be2As6Cl24 (F3)

The bands are VASP's, in r²SCAN, with a Hubbard U where the polymorph has one.

The values are those of state F3-1, which stands for the polymorph. The bands, and any rates of scattering, are those of the calculation of the carriers.

### From the bands alone

The Seebeck coefficient S is the mean entropy that a carrier takes with it, over its charge. It depends on how the time between collisions changes with energy, and not on its size, so with few carriers, all of one kind, the bands nearly settle it. Rigid bands are filled to each doping. Two simple models show how much it hangs on the scattering: one time for all carriers, and a rate in proportion to the density of states, as sound waves give. σ/τ is the conductivity for each second of that one time. A mean S is tr(σS)/tr σ, in which each direction counts by its conductivity, so off-diagonal terms can put it outside the three entries shown. The second model's rate can turn the sign of S, which is that model's doing and no prediction. Where heat excites about as many carriers as the doping gives, electrons and holes cancel in S, which then hangs on the gap and on the ratio of their times.

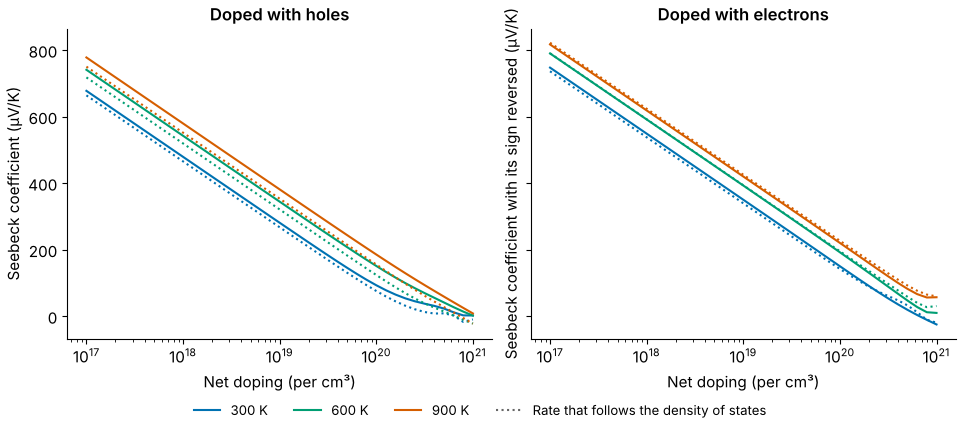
The Seebeck coefficient of Ba12Mg7Be2As6Cl24 (F3) from its bands alone, for grains side by side. Solid lines give every carrier the same time between collisions, and dotted ones a rate of scattering in proportion to the density of states.

With holes, BoltzTraP2's sums give the following, with S in μV/K:

| T (K) | Net doping per cm³ | Fermi level into the band (eV) | S xx | S yy | S zz | Mean S | Mean S in the second model | σ/τ (S/(m s)) |
| --- | --- | --- | --- | --- | --- | --- | --- | --- |
| 300 | 10¹⁷ | −0.153 | +669 | +690 | +651 | +678 | +664 | 4.11×10¹⁵ |
| 300 | 3×10¹⁷ | −0.125 | +575 | +595 | +556 | +583 | +569 | 1.23×10¹⁶ |
| 300 | 10¹⁸ | −0.093 | +471 | +492 | +453 | +479 | +465 | 4.11×10¹⁶ |
| 300 | 3×10¹⁸ | −0.064 | +376 | +397 | +359 | +385 | +371 | 1.23×10¹⁷ |
| 300 | 10¹⁹ | −0.031 | +273 | +294 | +257 | +281 | +267 | 4.07×10¹⁷ |
| 300 | 3×10¹⁹ | +0.005 | +179 | +201 | +169 | +187 | +173 | 1.20×10¹⁸ |
| 300 | 10²⁰ | +0.063 | +85 | +108 | +107 | +93 | +76 | 3.68×10¹⁸ |
| 300 | 3×10²⁰ | +0.168 | +31 | +55 | +85 | +39 | +14 | 8.72×10¹⁸ |
| 300 | 10²¹ | +0.386 | +26 | −13 | +60 | +2 | −10 | 1.40×10¹⁹ |
| 600 | 10¹⁷ | −0.347 | +734 | +762 | +796 | +741 | +718 | 3.56×10¹⁵ |
| 600 | 3×10¹⁷ | −0.290 | +639 | +668 | +701 | +646 | +623 | 1.07×10¹⁶ |
| 600 | 10¹⁸ | −0.227 | +535 | +564 | +598 | +542 | +519 | 3.56×10¹⁶ |
| 600 | 3×10¹⁸ | −0.170 | +441 | +469 | +504 | +448 | +425 | 1.07×10¹⁷ |
| 600 | 10¹⁹ | −0.106 | +337 | +366 | +403 | +344 | +321 | 3.53×10¹⁷ |
| 600 | 3×10¹⁹ | −0.043 | +243 | +272 | +317 | +251 | +226 | 1.04×10¹⁸ |
| 600 | 10²⁰ | +0.040 | +144 | +173 | +242 | +151 | +124 | 3.25×10¹⁸ |
| 600 | 3×10²⁰ | +0.156 | +68 | +91 | +197 | +73 | +42 | 8.02×10¹⁸ |
| 600 | 10²¹ | +0.379 | +25 | −13 | +75 | +2 | −22 | 1.35×10¹⁹ |
| 900 | 10¹⁷ | −0.559 | +776 | +799 | +907 | +778 | +750 | 3.05×10¹⁵ |
| 900 | 3×10¹⁷ | −0.474 | +681 | +705 | +812 | +683 | +656 | 9.14×10¹⁵ |
| 900 | 10¹⁸ | −0.380 | +577 | +601 | +709 | +580 | +552 | 3.05×10¹⁶ |
| 900 | 3×10¹⁸ | −0.295 | +483 | +506 | +614 | +485 | +457 | 9.12×10¹⁶ |
| 900 | 10¹⁹ | −0.200 | +379 | +403 | +512 | +381 | +353 | 3.02×10¹⁷ |
| 900 | 3×10¹⁹ | −0.109 | +285 | +308 | +421 | +287 | +259 | 8.92×10¹⁷ |
| 900 | 10²⁰ | +0.001 | +184 | +205 | +327 | +185 | +155 | 2.80×10¹⁸ |
| 900 | 3×10²⁰ | +0.134 | +100 | +111 | +243 | +98 | +66 | 7.04×10¹⁸ |
| 900 | 10²¹ | +0.365 | +28 | −3 | +112 | +8 | −22 | 1.25×10¹⁹ |

With four different tenths of the k-points left out of the fit, the mean S at 300 K and 10¹⁹ holes per cm³ is +280.8, +281.0, +281.0 and +281.0.

With electrons, BoltzTraP2's sums give the following, with S in μV/K:

| T (K) | Net doping per cm³ | Fermi level into the band (eV) | S xx | S yy | S zz | Mean S | Mean S in the second model | σ/τ (S/(m s)) |
| --- | --- | --- | --- | --- | --- | --- | --- | --- |
| 300 | 10¹⁷ | −0.181 | −761 | −727 | −718 | −747 | −736 | 1.21×10¹⁵ |
| 300 | 3×10¹⁷ | −0.153 | −666 | −632 | −624 | −653 | −642 | 3.62×10¹⁵ |
| 300 | 10¹⁸ | −0.122 | −562 | −528 | −520 | −549 | −538 | 1.21×10¹⁶ |
| 300 | 3×10¹⁸ | −0.093 | −468 | −433 | −426 | −454 | −443 | 3.61×10¹⁶ |
| 300 | 10¹⁹ | −0.061 | −364 | −329 | −323 | −350 | −339 | 1.19×10¹⁷ |
| 300 | 3×10¹⁹ | −0.030 | −270 | −231 | −230 | −255 | −245 | 3.51×10¹⁷ |
| 300 | 10²⁰ | +0.009 | −168 | −117 | −136 | −150 | −142 | 1.07×10¹⁸ |
| 300 | 3×10²⁰ | +0.062 | −81 | +6 | −73 | −58 | −63 | 2.42×10¹⁸ |
| 300 | 10²¹ | +0.219 | +34 | −130 | −103 | +25 | +20 | 2.64×10¹⁸ |
| 600 | 10¹⁷ | −0.401 | −805 | −757 | −921 | −790 | −791 | 8.28×10¹⁴ |
| 600 | 3×10¹⁷ | −0.344 | −711 | −662 | −826 | −695 | −696 | 2.48×10¹⁵ |
| 600 | 10¹⁸ | −0.282 | −607 | −558 | −723 | −592 | −592 | 8.28×10¹⁵ |
| 600 | 3×10¹⁸ | −0.225 | −512 | −463 | −629 | −497 | −497 | 2.48×10¹⁶ |
| 600 | 10¹⁹ | −0.162 | −408 | −359 | −527 | −393 | −394 | 8.21×10¹⁶ |
| 600 | 3×10¹⁹ | −0.103 | −313 | −263 | −438 | −298 | −299 | 2.42×10¹⁷ |
| 600 | 10²⁰ | −0.033 | −208 | −154 | −356 | −192 | −195 | 7.53×10¹⁷ |
| 600 | 3×10²⁰ | +0.047 | −107 | −52 | −318 | −93 | −102 | 1.84×10¹⁸ |
| 600 | 10²¹ | +0.221 | +20 | −163 | −270 | −10 | −31 | 2.68×10¹⁸ |
| 900 | 10¹⁷ | −0.634 | −824 | −808 | −1109 | −817 | −822 | 6.32×10¹⁴ |
| 900 | 3×10¹⁷ | −0.549 | −730 | −713 | −1014 | −722 | −728 | 1.90×10¹⁵ |
| 900 | 10¹⁸ | −0.455 | −626 | −610 | −910 | −619 | −624 | 6.32×10¹⁵ |
| 900 | 3×10¹⁸ | −0.370 | −531 | −515 | −816 | −524 | −529 | 1.89×10¹⁶ |
| 900 | 10¹⁹ | −0.276 | −427 | −411 | −712 | −420 | −425 | 6.27×10¹⁶ |
| 900 | 3×10¹⁹ | −0.188 | −332 | −317 | −619 | −325 | −331 | 1.85×10¹⁷ |
| 900 | 10²⁰ | −0.087 | −226 | −217 | −519 | −220 | −227 | 5.84×10¹⁷ |
| 900 | 3×10²⁰ | +0.022 | −125 | −142 | −428 | −124 | −133 | 1.49×10¹⁸ |
| 900 | 10²¹ | +0.221 | −25 | −176 | −280 | −57 | −60 | 2.87×10¹⁸ |

With four different tenths of the k-points left out of the fit, the mean S at 300 K and 10¹⁹ electrons per cm³ is −350.2, −350.0, −350.1 and −350.4.

### Limits

The error bar on a Seebeck coefficient from the bands alone is its largest change when a tenth of the k-points is left out of the fit. That covers the sampling alone, and not the functional or the model. Along (0.00, 0.00, 1.00) the holes' mass is over 3, so their motion that way would be by hopping, and band transport's values along it aren't to be believed. Along [1 2 0] and (0.00, 0.00, 1.00) the electrons' mass is over 3, so their motion that way would be by hopping, and band transport's values along it aren't to be believed. Spin–orbit coupling is left out of F3-1, though heavy elements make up much of a band edge in the run that relaxed the cell, so that side's mass is uncertain. No power factor is given. It would need the static permittivity and the elastic constants of this cell from DFT. The bands are taken as rigid, and as they are at 0 K. Whether the crystal can be doped so far, or survives these temperatures, isn't decided here.
